# Simulated properties of Pd2SCl6, polymorph S3

The nominal charges in Pd2SCl6 are Pd +4, S -2 and Cl -1. A structure search gave the polymorphs and their orderings their names. “The learned potential” is the interatomic potential of that search. Our DFT code, like VASP, is a plane-wave DFT code. r²SCAN+EpsX is a hybrid whose share of exact exchange is set by the crystal's calculated ε∞. These logs supplement a report on the compound, whose other calculations supply the inputs that aren't derived here.

S3, an ordered state, as relaxed in r²SCAN+rVV10 with no U, in fractional coordinates:
P1; a 7.826, b 8.808, c 21.700, α 79.9, β 85.9, γ 64.0
Pd 0.341 0.474 0.219
Pd 0.667 0.162 0.125
Pd 0.506 0.675 0.331
Pd 0.502 0.821 0.164
Pd 0.359 0.170 0.540
Pd 0.616 0.862 0.455
Pd 0.492 0.340 0.664
Pd 0.492 0.515 0.499
Pd 0.380 0.819 0.879
Pd 0.628 0.510 0.788
Pd 0.516 0.993 0.002
Pd 0.504 0.165 0.833
S 0.935 0.189 0.106
S 0.120 0.442 0.281
S 0.891 0.878 0.447
S 0.089 0.147 0.552
S 0.900 0.530 0.778
S 0.111 0.794 0.892
Cl 0.000 0.307 0.250
Cl 0.782 0.090 0.225
Cl 0.912 0.685 0.266
Cl 0.102 0.960 0.079
Cl 0.715 0.811 0.083
Cl 0.300 0.834 0.249
Cl 0.171 0.530 0.129
Cl 0.916 0.356 0.028
Cl 0.405 0.109 0.161
Cl 0.505 0.425 0.312
Cl 0.576 0.538 0.160
Cl 0.563 0.223 0.021
Cl 0.094 0.985 0.632
Cl 0.713 0.782 0.558
Cl 0.917 0.381 0.575
Cl 0.065 0.636 0.429
Cl 0.700 0.506 0.416
Cl 0.291 0.524 0.583
Cl 0.260 0.248 0.436
Cl 0.908 0.028 0.367
Cl 0.345 0.811 0.482
Cl 0.436 0.115 0.646
Cl 0.631 0.219 0.514
Cl 0.528 0.919 0.349
Cl 0.114 0.649 0.976
Cl 0.725 0.433 0.892
Cl 0.934 0.036 0.908
Cl 0.074 0.290 0.760
Cl 0.694 0.154 0.745
Cl 0.314 0.176 0.921
Cl 0.278 0.895 0.776
Cl 0.905 0.681 0.696
Cl 0.356 0.461 0.815
Cl 0.467 0.763 0.984
Cl 0.651 0.869 0.850
Cl 0.549 0.565 0.682
Pd has 4 S/Cl at 2.20–2.38 Å; S–Cl contacts of 2.02–2.05 Å.
By those neighbours, the Pd polyhedra share corners with one another and form chains. All the bonds between cations and anions together form isolated groups and chains.

A calculation below may use another cell or other axes, or relax the structure again.

## Magnetism of Pd2SCl6, polymorph S3

These runs look for the magnetic ground state. They fix a Hubbard U, try several fillings of the open shells, and go on to compare spin orders where there are any to compare.

Starting structure, polymorph S3, as r²SCAN+rVV10 relaxed it
atoms  volume (Å³ an atom)
54     24.512

Our DFT code, linear response in r²SCAN+U, polymorph S3, in a first state, with U in = Pd 4.0 eV, cell repeated 1×1×1
Crystal: 54 atoms, lattice volume = 1323.673 Å³
Pd (atom 42 and its equivalents): n₀ = 9.0340, χ₀ = -0.1730 eV⁻¹, χ = -0.0960 eV⁻¹, U = 4.630 eV
Pd (atom 43 and its equivalents): n₀ = 9.0354, χ₀ = -0.1691 eV⁻¹, χ = -0.0951 eV⁻¹, U = 4.598 eV
Pd (atom 44 and its equivalents): n₀ = 8.9837, χ₀ = -0.1632 eV⁻¹, χ = -0.0972 eV⁻¹, U = 4.156 eV
Pd (atom 45 and its equivalents): n₀ = 8.9920, χ₀ = -0.1654 eV⁻¹, χ = -0.0976 eV⁻¹, U = 4.189 eV
Pd (atom 46 and its equivalents): n₀ = 9.0392, χ₀ = -0.1694 eV⁻¹, χ = -0.0951 eV⁻¹, U = 4.606 eV
Pd (atom 47 and its equivalents): n₀ = 9.0406, χ₀ = -0.1690 eV⁻¹, χ = -0.0950 eV⁻¹, U = 4.608 eV
Pd (atom 48 and its equivalents): n₀ = 8.9808, χ₀ = -0.1614 eV⁻¹, χ = -0.0967 eV⁻¹, U = 4.139 eV
Pd (atom 49 and its equivalents): n₀ = 8.9793, χ₀ = -0.1618 eV⁻¹, χ = -0.0969 eV⁻¹, U = 4.134 eV
(the other sites' lines are left out, though they count in each element's mean)

Our DFT code, linear response in r²SCAN+U, polymorph S3, in the lowest state of the search below, with U in = Pd 4.38 eV, cell repeated 1×1×1
Crystal: 54 atoms, lattice volume = 1323.673 Å³
Pd (atom 42 and its equivalents): n₀ = 9.0400, χ₀ = -0.1706 eV⁻¹, χ = -0.0952 eV⁻¹, U = 4.640 eV
Pd (atom 43 and its equivalents): n₀ = 9.0412, χ₀ = -0.1668 eV⁻¹, χ = -0.0943 eV⁻¹, U = 4.610 eV
Pd (atom 44 and its equivalents): n₀ = 8.9862, χ₀ = -0.1618 eV⁻¹, χ = -0.0966 eV⁻¹, U = 4.165 eV
Pd (atom 45 and its equivalents): n₀ = 8.9947, χ₀ = -0.1639 eV⁻¹, χ = -0.0970 eV⁻¹, U = 4.199 eV
Pd (atom 46 and its equivalents): n₀ = 9.0447, χ₀ = -0.1673 eV⁻¹, χ = -0.0944 eV⁻¹, U = 4.617 eV
Pd (atom 47 and its equivalents): n₀ = 9.0461, χ₀ = -0.1669 eV⁻¹, χ = -0.0942 eV⁻¹, U = 4.620 eV
Pd (atom 48 and its equivalents): n₀ = 8.9834, χ₀ = -0.1599 eV⁻¹, χ = -0.0961 eV⁻¹, U = 4.149 eV
Pd (atom 49 and its equivalents): n₀ = 8.9816, χ₀ = -0.1605 eV⁻¹, χ = -0.0964 eV⁻¹, U = 4.144 eV
(the other sites' lines are left out, though they count in each element's mean)

U by element, polymorph S3. The U used comes from the state before the last search, as the mean over that element's sites, and the last column is how far it moves when recalculated in that search's lowest state
element  U used (eV)  from             change (eV)
Pd       4.38         linear response  0.01

Occupation-matrix control in r²SCAN+U, polymorph S3, Pd with 6 electrons: 9 of 9 starts converged (the shell has 5 high-spin fillings), and the lowest 9 are listed
start                         above lowest (eV an ion)  gap (eV)  moments (μB)
↑ z2 xz yz xy, ↓ xz yz        0.0000                    1.90      Pd |m| 0.00 to 0.00
↑ z2 xz yz xy, ↓ xz xy        0.0000                    1.90      Pd |m| 0.00 to 0.00
↑ xz yz xy, ↓ xz yz xy        0.0000                    1.90      Pd |m| 0.00 to 0.00
↑ z2 xz yz, ↓ z2 xz yz        0.0000                    1.90      Pd |m| 0.00 to 0.00
↑ z2 xz yz x2-y2 xy, ↓ yz     0.1166                    0.51      Pd |m| 0.00 to 1.24
↑ z2 xz yz x2-y2 xy, ↓ xy     0.1182                    0.50      Pd |m| 0.00 to 1.24
↑ z2 xz yz x2-y2 xy, ↓ x2-y2  0.1182                    0.51      Pd |m| 0.00 to 1.24
↑ z2 xz yz x2-y2 xy, ↓ z2     0.3864                    0.15      Cl |m| 0.00 to 0.16 Pd |m| 0.00 to 1.20
↑ z2 xz yz x2-y2 xy, ↓ xz     0.6201                    0.16      Cl |m| 0.00 to 0.19 Pd |m| 0.01 to 1.24

Our DFT code, U-ramping in r²SCAN+U, polymorph S3 (some columns)
ramp step   1: up U = 0.0000 eV  F+E_penalty+E_count = -128298.77052852 eV  (n_scf = 22, accepted)
ramp step   2: up U = 0.2500 eV  F+E_penalty+E_count = -128297.78434587 eV  (n_scf = 11, accepted)
ramp step   3: up U = 0.5000 eV  F+E_penalty+E_count = -128296.80508755 eV  (n_scf = 11, accepted)
ramp step   4: up U = 1.0000 eV  F+E_penalty+E_count = -128294.86612934 eV  (n_scf = 11, accepted)
ramp step   5: up U = 1.5000 eV  F+E_penalty+E_count = -128292.95139718 eV  (n_scf = 11, accepted)
ramp step   6: up U = 2.2500 eV  F+E_penalty+E_count = -128290.12040522 eV  (n_scf = 12, accepted)
ramp step   7: up U = 3.0000 eV  F+E_penalty+E_count = -128287.33363378 eV  (n_scf = 12, accepted)
ramp step   8: up U = 3.7500 eV  F+E_penalty+E_count = -128284.58619295 eV  (n_scf = 11, accepted)
ramp step   9: up U = 4.3800 eV  F+E_penalty+E_count = -128282.30571295 eV  (n_scf = 11, accepted)

The routes to the ground state at that U, polymorph S3. Each is named for its start, which the run is free to leave. The fillings tried have the nominal charge's count of electrons, or one within an electron of it. Where none of them beat the state that the search began with, an element's lowest filling is that state's
route                          E (eV)         gap (eV)  moments (μB)
lowest of all                  -128282.30571  1.903     Pd |m| 0.00 to 0.00
each element's lowest filling  -128282.30569  1.902     Pd |m| 0.00 to 0.00
Our code's search              -128282.30571  1.903     Pd |m| 0.00 to 0.00
U-ramping                      -128282.30571  1.903     Pd |m| 0.00 to 0.00

Unlike fillings after relaxation of the cell and atoms in r²SCAN+U+D4, polymorph S3
state      atoms  volume (Å³ an atom)  space group  E (eV)         gap (eV)  moments (μB)
filling 1  54     25.05                P1           -128287.66744  1.864     Pd |m| 0.00 to 0.00
filling 2  54     25.0                 P1           -128286.72592  1.135     Cl |m| 0.00 to 0.10 Pd |m| 0.00 to 1.31

The same in HSE06+D4, polymorph S3
state      E (eV)         gap (eV)  moments (μB)
filling 1  -128038.93477  2.545     Pd |m| 0.00 to 0.00
filling 2  -128037.67855  0.813     Pd |m| 0.00 to 1.29

The lowest order after its own relaxation in r²SCAN+U+D4, polymorph S3
state         atoms  volume (Å³ an atom)  space group  E (eV)         gap (eV)  moments (μB)
lowest order  54     25.05                P1           -128287.66744  1.864     Pd |m| 0.00 to 0.00

Our DFT code, high-frequency dielectric tensor by linear response in HSE06, polymorph S3, and the hybrid's share of exact exchange
  3.792    0.303   -0.071
  0.303    3.722   -0.201
 -0.071   -0.201    4.186
3 / trace = 3 / 11.701 = 0.256
Our DFT code warned that the k-mesh looks too coarse for this response.

On the structure relaxed in r2SCAN+EpsX+D4, polymorph S3 (54 atoms, P1, 25.059 Å³ an atom). The gaps are between the points of a coarse k-mesh, and so are upper limits
method and order              E (eV)        gap (eV)  net moment (μB)  moments (μB)
r2SCAN+EpsX+D4, lowest order  -128284.5977  3.642     0.0              Pd |m| 0.00 to 0.00
HSE06+D4, lowest order        -128039.1091  2.649     0.0              Pd |m| 0.00 to 0.00

### Limits

An order is the lowest only among the collinear ones that were tried, and on the one state of the open shells that they started from. Any temperature is for classical spins with fitted couplings. For an open f shell that isn't half filled, those leave out the shell's large anisotropy, and the temperature is no prediction.

## Charges and bonding of Pd2SCl6 in polymorph S3

It is one ordered structure, in space group P1.

Bader's analysis divides space at the surfaces across which the electron density has no gradient, so that each nucleus has a basin. The basins were found in the density of all electrons, rebuilt from the projector-augmented waves, with the weights of Yu and Trinkle in critic2. The smooth valence density was then added up in them, since a grid can't resolve the cusps at the nuclei.

The cell has 54 atoms, and these vectors in Å, which fix the axes x, y and z and all fractional coordinates: a₁ = (7.8260, -0.0004, -0.0162); a₂ = (3.8575, 7.9180, -0.0268); a₃ = (1.5891, 3.5472, 21.3488). The density is that of r²SCAN+rVV10 in VASP at 600 eV, on a 3×2×1 mesh of k-points, and is tabulated on a grid of 120×128×320 points.

```
       N       E                     dE             d eps       ncg     rms          rms(c)
DAV:   1    -0.536541181800E+03   -0.53654E+03   -0.10330E+01  2608   0.110E+01    0.510E+00
DAV:   2    -0.536570309932E+03   -0.29128E-01   -0.91963E-01  4176   0.450E+00    0.364E+00
DAV:   3    -0.536573348875E+03   -0.30389E-02   -0.68602E-02  3704   0.171E+00    0.227E+00
DAV:   4    -0.536576987043E+03   -0.36382E-02   -0.45894E-02  3888   0.918E-01    0.349E-01
DAV:   5    -0.536576643400E+03    0.34364E-03   -0.56150E-03  3696   0.523E-01    0.176E-01
DAV:   6    -0.536576597141E+03    0.46259E-04   -0.92666E-04  3840   0.160E-01    0.103E-01
DAV:   7    -0.536576631748E+03   -0.34607E-04   -0.32546E-04  3448   0.548E-02    0.506E-02
DAV:   8    -0.536576632950E+03   -0.12020E-05   -0.21902E-05  1656   0.299E-02
   1 F= -.53657663E+03 E0= -.53657663E+03  d E =-.974083E-25
```

This is critic2's table, with the atoms in order of atomic number. Volumes are in bohr³, each of 0.14818 Å³. The last column has the valence electrons in each basin, and the columns cp, ncp and mult, which label the sites, aren't used. Nor are Pop and Lap, the sums of the whole density and its Laplacian, which the cusps spoil.

```
* Integrated atomic properties
# Integrable properties 1 to 4
# Id   cp   ncp   Name  Z   mult     Volume            Pop             Lap          electrons
  1    1    1      S    16  --   1.19280722E+02  1.55608463E+01 -4.78302973E+00  5.40222428E+00
  2    2    2      S    16  --   1.27318762E+02  1.53073756E+01 -1.98008380E-01  5.42603759E+00
  3    3    3      S    16  --   1.22773121E+02  1.56698219E+01 -2.02759167E+00  5.43116857E+00
  4    4    4      S    16  --   1.22627569E+02  1.50575145E+01 -5.63165848E+00  5.41785911E+00
  5    5    5      S    16  --   1.25146734E+02  1.65294492E+01  6.44741002E-02  5.42464365E+00
  6    6    6      S    16  --   1.26667721E+02  1.50800730E+01 -1.55372442E+00  5.42717259E+00
  7    7    7      Cl   17  --   1.90140139E+02  1.75259067E+01 -1.11782110E-01  7.15948046E+00
  8    8    8      Cl   17  --   1.85528396E+02  1.73644446E+01 -5.87624100E-01  7.43547609E+00
  9    9    9      Cl   17  --   1.84778360E+02  1.70778226E+01 -2.03458103E-01  7.17338382E+00
  10   10   10     Cl   17  --   1.88951580E+02  1.71114485E+01  1.16690546E-01  7.17795003E+00
  11   11   11     Cl   17  --   1.71257208E+02  1.70329377E+01  7.03985980E-03  7.33938358E+00
  12   12   12     Cl   17  --   1.73772722E+02  1.71161076E+01 -2.60250202E-02  7.35507774E+00
  13   13   13     Cl   17  --   2.09264103E+02  1.70295265E+01 -1.00586944E+00  7.45881783E+00
  14   14   14     Cl   17  --   2.01890249E+02  1.69316671E+01  6.34712811E-01  7.16539211E+00
  15   15   15     Cl   17  --   1.67551827E+02  1.70185326E+01 -6.59266800E-01  7.36989291E+00
  16   16   16     Cl   17  --   1.77067030E+02  1.73100498E+01  1.65795501E+00  7.36358893E+00
  17   17   17     Cl   17  --   1.74364224E+02  1.79411313E+01  3.42937862E-01  7.40034669E+00
  18   18   18     Cl   17  --   1.86385059E+02  1.70763014E+01 -8.40673932E+00  7.36087690E+00
  19   19   19     Cl   17  --   2.12934683E+02  1.70838453E+01  5.90805771E-01  7.17130736E+00
  20   20   20     Cl   17  --   1.95203804E+02  1.70325896E+01  4.61983086E-01  7.43937334E+00
  21   21   21     Cl   17  --   1.84716270E+02  1.82068255E+01  2.46457924E+00  7.16862778E+00
  22   22   22     Cl   17  --   1.80812780E+02  1.67801219E+01 -1.47536762E+00  7.17693086E+00
  23   23   23     Cl   17  --   1.75632585E+02  1.89066752E+01  1.30964475E+00  7.35742971E+00
  24   24   24     Cl   17  --   1.76087203E+02  1.78460691E+01 -3.59943913E-01  7.35214980E+00
  25   25   25     Cl   17  --   2.02159494E+02  1.71939455E+01  3.88222059E-01  7.44933611E+00
  26   26   26     Cl   17  --   2.05418944E+02  1.67521155E+01 -1.73663148E-01  7.17146031E+00
  27   27   27     Cl   17  --   1.69435988E+02  1.74344481E+01  1.66381099E+00  7.39244406E+00
  28   28   28     Cl   17  --   1.81354818E+02  1.71694841E+01 -4.22323666E+00  7.35443084E+00
  29   29   29     Cl   17  --   1.72501296E+02  1.72147261E+01  3.08843426E+00  7.39675783E+00
  30   30   30     Cl   17  --   1.87609894E+02  1.70419564E+01 -7.03938332E+00  7.36989995E+00
  31   31   31     Cl   17  --   2.08870149E+02  1.71420976E+01 -2.50707745E-01  7.16781163E+00
  32   32   32     Cl   17  --   1.96679081E+02  1.71216042E+01  4.40769559E-01  7.44287179E+00
  33   33   33     Cl   17  --   1.85267880E+02  1.68106499E+01 -3.52916479E-02  7.17010167E+00
  34   34   34     Cl   17  --   1.86530726E+02  1.75495285E+01 -1.22245232E-01  7.16723874E+00
  35   35   35     Cl   17  --   1.82312033E+02  1.72508691E+01  6.09058018E-01  7.35322144E+00
  36   36   36     Cl   17  --   1.81083747E+02  1.69053510E+01  7.76567422E-01  7.35851908E+00
  37   37   37     Cl   17  --   2.00916069E+02  1.72594663E+01  2.65273140E-01  7.44769318E+00
  38   38   38     Cl   17  --   2.12654743E+02  1.71919393E+01 -1.12775182E+00  7.17658354E+00
  39   39   39     Cl   17  --   1.74458534E+02  1.76349172E+01  1.25543780E+00  7.39449388E+00
  40   40   40     Cl   17  --   1.81252707E+02  1.75278704E+01 -6.24688482E+00  7.36216115E+00
  41   41   41     Cl   17  --   1.76030780E+02  1.78595385E+01  6.60129922E-01  7.39638881E+00
  42   42   42     Cl   17  --   1.79781291E+02  1.69949389E+01 -2.66170857E+00  7.35875623E+00
  43   43   43     Pd   46  --   1.21499886E+02  4.44016190E+01 -5.02368241E-01  1.73696632E+01
  44   44   44     Pd   46  --   1.19201109E+02  4.51885919E+01  4.98408938E+00  1.73687493E+01
  45   45   45     Pd   46  --   1.30880900E+02  4.47280134E+01  5.85615804E+00  1.73158463E+01
  46   46   46     Pd   46  --   1.26597275E+02  4.36675942E+01  2.17312627E+00  1.73213840E+01
  47   47   47     Pd   46  --   1.14467294E+02  4.42625366E+01  2.63918272E-01  1.73761891E+01
  48   48   48     Pd   46  --   1.14380668E+02  4.37229092E+01  2.35891222E-01  1.73772432E+01
  49   49   49     Pd   46  --   1.32043136E+02  4.36048071E+01  7.25789786E+00  1.73094722E+01
  50   50   50     Pd   46  --   1.23156284E+02  4.38588954E+01  5.16742662E-02  1.73048032E+01
  51   51   51     Pd   46  --   1.15282062E+02  4.39557392E+01  9.46497587E-02  1.73753317E+01
  52   52   52     Pd   46  --   1.15357932E+02  4.37348310E+01 -2.33615427E+00  1.73759633E+01
  53   53   53     Pd   46  --   1.31578217E+02  4.46799920E+01  1.39772177E+01  1.73152710E+01
  54   54   54     Pd   46  --   1.23671974E+02  4.36096308E+01  5.63355903E-02  1.73053207E+01
------------------------------------------------------------------------------------------------
  Sum                            8.93258776E+03  1.24506769E+03 -3.94598937E-12  5.03999999E+02
```

critic2 took 17.2 s, reading the grids included, with 16 threads (AMD EPYC).

The basins hold 504.000 of the cell's 504 valence electrons, and fill 1323.67 of its 1323.67 Å³. An atom's charge is the valence count that the calculation gives it, less the electrons N in its basin. Its radius is that of a sphere of the basin's volume.

| Site | Atoms | Fractional position | Valence | N | Charge (e) | Volume (Å³) | Radius (Å) |
| --- | --- | --- | --- | --- | --- | --- | --- |
| Pd1 | 1 | 0.341 0.474 0.219 | 18 | 17.370 | +0.630 | 18.00 | 1.63 |
| Pd2 | 1 | 0.667 0.162 0.125 | 18 | 17.369 | +0.631 | 17.66 | 1.62 |
| Pd3 | 1 | 0.506 0.675 0.331 | 18 | 17.316 | +0.684 | 19.39 | 1.67 |
| Pd4 | 1 | 0.502 0.821 0.164 | 18 | 17.321 | +0.679 | 18.76 | 1.65 |
| Pd5 | 1 | 0.359 0.170 0.540 | 18 | 17.376 | +0.624 | 16.96 | 1.59 |
| Pd6 | 1 | 0.616 0.862 0.455 | 18 | 17.377 | +0.623 | 16.95 | 1.59 |
| Pd7 | 1 | 0.492 0.340 0.664 | 18 | 17.309 | +0.691 | 19.57 | 1.67 |
| Pd8 | 1 | 0.492 0.515 0.499 | 18 | 17.305 | +0.695 | 18.25 | 1.63 |
| Pd9 | 1 | 0.380 0.819 0.879 | 18 | 17.375 | +0.625 | 17.08 | 1.60 |
| Pd10 | 1 | 0.628 0.510 0.788 | 18 | 17.376 | +0.624 | 17.09 | 1.60 |
| Pd11 | 1 | 0.516 0.993 0.002 | 18 | 17.315 | +0.685 | 19.50 | 1.67 |
| Pd12 | 1 | 0.504 0.165 0.833 | 18 | 17.305 | +0.695 | 18.33 | 1.64 |
| S1 | 1 | 0.935 0.189 0.106 | 6 | 5.402 | +0.598 | 17.68 | 1.62 |
| S2 | 1 | 0.120 0.442 0.281 | 6 | 5.426 | +0.574 | 18.87 | 1.65 |
| S3 | 1 | 0.891 0.878 0.447 | 6 | 5.431 | +0.569 | 18.19 | 1.63 |
| S4 | 1 | 0.089 0.147 0.552 | 6 | 5.418 | +0.582 | 18.17 | 1.63 |
| S5 | 1 | 0.900 0.530 0.778 | 6 | 5.425 | +0.575 | 18.54 | 1.64 |
| S6 | 1 | 0.111 0.794 0.892 | 6 | 5.427 | +0.573 | 18.77 | 1.65 |
| Cl1 | 1 | 0.000 0.307 0.250 | 7 | 7.160 | -0.160 | 28.18 | 1.89 |
| Cl2 | 1 | 0.782 0.090 0.225 | 7 | 7.436 | -0.436 | 27.49 | 1.87 |
| Cl3 | 1 | 0.912 0.685 0.266 | 7 | 7.173 | -0.173 | 27.38 | 1.87 |
| Cl4 | 1 | 0.102 0.960 0.079 | 7 | 7.178 | -0.178 | 28.00 | 1.88 |
| Cl5 | 1 | 0.715 0.811 0.083 | 7 | 7.339 | -0.339 | 25.38 | 1.82 |
| Cl6 | 1 | 0.300 0.834 0.249 | 7 | 7.355 | -0.355 | 25.75 | 1.83 |
| Cl7 | 1 | 0.171 0.530 0.129 | 7 | 7.459 | -0.459 | 31.01 | 1.95 |
| Cl8 | 1 | 0.916 0.356 0.028 | 7 | 7.165 | -0.165 | 29.92 | 1.93 |
| Cl9 | 1 | 0.405 0.109 0.161 | 7 | 7.370 | -0.370 | 24.83 | 1.81 |
| Cl10 | 1 | 0.505 0.425 0.312 | 7 | 7.364 | -0.364 | 26.24 | 1.84 |
| Cl11 | 1 | 0.576 0.538 0.160 | 7 | 7.400 | -0.400 | 25.84 | 1.83 |
| Cl12 | 1 | 0.563 0.223 0.021 | 7 | 7.361 | -0.361 | 27.62 | 1.88 |
| Cl13 | 1 | 0.094 0.985 0.632 | 7 | 7.171 | -0.171 | 31.55 | 1.96 |
| Cl14 | 1 | 0.713 0.782 0.558 | 7 | 7.439 | -0.439 | 28.93 | 1.90 |
| Cl15 | 1 | 0.917 0.381 0.575 | 7 | 7.169 | -0.169 | 27.37 | 1.87 |
| Cl16 | 1 | 0.065 0.636 0.429 | 7 | 7.177 | -0.177 | 26.79 | 1.86 |
| Cl17 | 1 | 0.700 0.506 0.416 | 7 | 7.357 | -0.357 | 26.03 | 1.84 |
| Cl18 | 1 | 0.291 0.524 0.583 | 7 | 7.352 | -0.352 | 26.09 | 1.84 |
| Cl19 | 1 | 0.260 0.248 0.436 | 7 | 7.449 | -0.449 | 29.96 | 1.93 |
| Cl20 | 1 | 0.908 0.028 0.367 | 7 | 7.171 | -0.171 | 30.44 | 1.94 |
| Cl21 | 1 | 0.345 0.811 0.482 | 7 | 7.392 | -0.392 | 25.11 | 1.82 |
| Cl22 | 1 | 0.436 0.115 0.646 | 7 | 7.354 | -0.354 | 26.87 | 1.86 |
| Cl23 | 1 | 0.631 0.219 0.514 | 7 | 7.397 | -0.397 | 25.56 | 1.83 |
| Cl24 | 1 | 0.528 0.919 0.349 | 7 | 7.370 | -0.370 | 27.80 | 1.88 |
| Cl25 | 1 | 0.115 0.649 0.976 | 7 | 7.168 | -0.168 | 30.95 | 1.95 |
| Cl26 | 1 | 0.725 0.433 0.892 | 7 | 7.443 | -0.443 | 29.14 | 1.91 |
| Cl27 | 1 | 0.933 0.036 0.908 | 7 | 7.170 | -0.170 | 27.45 | 1.87 |
| Cl28 | 1 | 0.074 0.290 0.760 | 7 | 7.167 | -0.167 | 27.64 | 1.88 |
| Cl29 | 1 | 0.694 0.154 0.745 | 7 | 7.353 | -0.353 | 27.02 | 1.86 |
| Cl30 | 1 | 0.314 0.176 0.921 | 7 | 7.359 | -0.359 | 26.83 | 1.86 |
| Cl31 | 1 | 0.278 0.895 0.776 | 7 | 7.448 | -0.448 | 29.77 | 1.92 |
| Cl32 | 1 | 0.905 0.681 0.696 | 7 | 7.177 | -0.177 | 31.51 | 1.96 |
| Cl33 | 1 | 0.356 0.461 0.815 | 7 | 7.394 | -0.394 | 25.85 | 1.83 |
| Cl34 | 1 | 0.467 0.763 0.984 | 7 | 7.362 | -0.362 | 26.86 | 1.86 |
| Cl35 | 1 | 0.651 0.869 0.850 | 7 | 7.396 | -0.396 | 26.09 | 1.84 |
| Cl36 | 1 | 0.549 0.565 0.682 | 7 | 7.359 | -0.359 | 26.64 | 1.85 |

For an error bar the charges were found again in r²SCAN with lighter settings: 500 eV, a 2×2×1 mesh, a grid of 96×108×256 points and no rVV10.

```
* Integrated atomic properties
# Integrable properties 1 to 4
# Id   cp   ncp   Name  Z   mult     Volume            Pop             Lap          electrons
  1    1    1      S    16  --   1.19074181E+02  1.50328958E+01  2.74408869E+00  5.39720431E+00
  2    2    2      S    16  --   1.26979329E+02  1.52111301E+01 -2.60990244E-01  5.42012508E+00
  3    3    3      S    16  --   1.22642881E+02  1.48461779E+01  3.63429947E+00  5.42687405E+00
  4    4    4      S    16  --   1.22489935E+02  1.48735543E+01  2.21756847E+00  5.41355958E+00
  5    5    5      S    16  --   1.25008687E+02  1.51327220E+01  3.98414328E+00  5.42023102E+00
  6    6    6      S    16  --   1.26518996E+02  1.47640143E+01  2.67461770E+00  5.42292489E+00
  7    7    7      Cl   17  --   1.90435808E+02  2.00325489E+01 -2.42825543E+00  7.16260263E+00
  8    8    8      Cl   17  --   1.85532877E+02  1.69320998E+01  2.08694680E+00  7.43695523E+00
  9    9    9      Cl   17  --   1.84950444E+02  1.72156393E+01  8.21066664E-02  7.17658415E+00
  10   10   10     Cl   17  --   1.89093279E+02  1.66283722E+01 -1.39090026E-01  7.18090087E+00
  11   11   11     Cl   17  --   1.71265284E+02  1.66816966E+01  5.25425268E-01  7.34057769E+00
  12   12   12     Cl   17  --   1.73777136E+02  1.72584744E+01  5.32664052E+00  7.35625489E+00
  13   13   13     Cl   17  --   2.09151692E+02  1.70977228E+01 -2.39248139E-01  7.45969321E+00
  14   14   14     Cl   17  --   2.02062381E+02  1.70715719E+01 -1.53422522E+00  7.16796612E+00
  15   15   15     Cl   17  --   1.67782434E+02  1.85264842E+01 -5.72198623E-01  7.37284788E+00
  16   16   16     Cl   17  --   1.77141089E+02  1.73642010E+01  8.13890318E+00  7.36553108E+00
  17   17   17     Cl   17  --   1.74713758E+02  1.77054547E+01  5.59100153E+00  7.40348842E+00
  18   18   18     Cl   17  --   1.86448659E+02  1.70135877E+01  6.94754894E+00  7.36249808E+00
  19   19   19     Cl   17  --   2.13175316E+02  1.67845013E+01 -3.02320844E-01  7.17362571E+00
  20   20   20     Cl   17  --   1.95206576E+02  1.70525226E+01  3.35409326E-01  7.44072514E+00
  21   21   21     Cl   17  --   1.84843841E+02  1.85720928E+01 -8.25947628E-02  7.17124295E+00
  22   22   22     Cl   17  --   1.80941366E+02  1.77681179E+01  2.93320615E-01  7.17952524E+00
  23   23   23     Cl   17  --   1.75557960E+02  1.68148917E+01  1.69964157E+00  7.35826576E+00
  24   24   24     Cl   17  --   1.76055302E+02  1.68752854E+01  2.93263343E-01  7.35330977E+00
  25   25   25     Cl   17  --   2.02214587E+02  1.71912236E+01  8.40862988E-01  7.45096194E+00
  26   26   26     Cl   17  --   2.05640396E+02  1.93415882E+01 -1.92561496E-01  7.17395930E+00
  27   27   27     Cl   17  --   1.69576173E+02  1.73265772E+01  2.52453525E+00  7.39505537E+00
  28   28   28     Cl   17  --   1.81388739E+02  1.67344920E+01  1.00315648E+01  7.35590746E+00
  29   29   29     Cl   17  --   1.72685626E+02  1.65718128E+01  9.77531172E-01  7.39973157E+00
  30   30   30     Cl   17  --   1.87691226E+02  1.69041645E+01  7.45120447E+00  7.37152351E+00
  31   31   31     Cl   17  --   2.09114269E+02  2.08353889E+01  3.64516956E-01  7.17021848E+00
  32   32   32     Cl   17  --   1.96714908E+02  1.69422152E+01 -1.44464554E-01  7.44428207E+00
  33   33   33     Cl   17  --   1.85358925E+02  1.65791793E+01  8.67560829E-01  7.17253932E+00
  34   34   34     Cl   17  --   1.86650217E+02  1.68098745E+01  7.32200337E-02  7.16967551E+00
  35   35   35     Cl   17  --   1.82275039E+02  1.66238746E+01 -1.89816266E+00  7.35433133E+00
  36   36   36     Cl   17  --   1.81028167E+02  1.74436441E+01 -6.36950715E-01  7.35955804E+00
  37   37   37     Cl   17  --   2.00935061E+02  1.66736311E+01  6.92188601E-01  7.44916931E+00
  38   38   38     Cl   17  --   2.12884545E+02  1.67354812E+01  3.79416974E-01  7.17914764E+00
  39   39   39     Cl   17  --   1.74601141E+02  1.69824244E+01  2.49978165E+00  7.39708368E+00
  40   40   40     Cl   17  --   1.81270805E+02  1.76405400E+01  6.87231211E+00  7.36360280E+00
  41   41   41     Cl   17  --   1.76180232E+02  1.67562612E+01 -8.60371492E-01  7.39921483E+00
  42   42   42     Cl   17  --   1.79811171E+02  1.73411652E+01  1.24765704E+01  7.36024442E+00
  43   43   43     Pd   46  --   1.21250634E+02  4.68773871E+01 -4.82986202E+00  1.73661513E+01
  44   44   44     Pd   46  --   1.18942866E+02  4.40241286E+01 -2.56450816E+00  1.73650928E+01
  45   45   45     Pd   46  --   1.30639447E+02  4.35894847E+01 -1.54894916E+01  1.73116517E+01
  46   46   46     Pd   46  --   1.26504762E+02  4.56001672E+01 -7.10563574E+00  1.73176662E+01
  47   47   47     Pd   46  --   1.14225961E+02  4.36975502E+01 -3.08203674E+00  1.73722017E+01
  48   48   48     Pd   46  --   1.14149872E+02  4.35633650E+01 -8.53579343E+00  1.73733205E+01
  49   49   49     Pd   46  --   1.31803900E+02  4.67082414E+01 -2.34311310E+01  1.73055914E+01
  50   50   50     Pd   46  --   1.23071529E+02  4.33534076E+01  3.79733671E-01  1.73014724E+01
  51   51   51     Pd   46  --   1.15047792E+02  4.39635470E+01 -3.17510851E+00  1.73715894E+01
  52   52   52     Pd   46  --   1.15109574E+02  4.42201921E+01 -4.67641572E+00  1.73720940E+01
  53   53   53     Pd   46  --   1.31351152E+02  4.29667416E+01 -1.19682106E+01  1.73113758E+01
  54   54   54     Pd   46  --   1.23619835E+02  4.40521170E+01  1.14370239E+00  1.73020798E+01
------------------------------------------------------------------------------------------------
  Sum                            8.93258776E+03  1.24730563E+03  6.09468032E-12  5.04000007E+02
```

critic2 took 8.4 s, reading the grids included, with 16 threads (AMD EPYC).

Then they were found with those settings in the hybrid HSE06.

```
       N       E                     dE             d eps       ncg     rms          rms(c)
DAV:   1    -0.188273164992E+03   -0.18827E+03   -0.64052E+00  3088   0.129E+01    0.554E+00
DAV:   2    -0.188515970443E+03   -0.24281E+00   -0.13667E+00  3464   0.446E+00    0.454E+00
DAV:   3    -0.188519541794E+03   -0.35714E-02   -0.92590E-02  3760   0.989E-01    0.420E+00
DAV:   4    -0.188512317794E+03    0.72240E-02   -0.10420E-02  2880   0.451E-01    0.319E+00
DAV:   5    -0.188507847878E+03    0.44699E-02   -0.15762E-03  1216   0.294E-01    0.243E+00
DAV:   6    -0.188505649635E+03    0.21982E-02   -0.29268E-03  1344   0.210E-01    0.183E+00
DAV:   7    -0.188504772784E+03    0.87685E-03   -0.23629E-03  1432   0.211E-01    0.137E+00
DAV:   8    -0.188504350178E+03    0.42261E-03   -0.10185E-03  1216   0.186E-01    0.103E+00
DAV:   9    -0.188504194541E+03    0.15564E-03   -0.10235E-03  1216   0.149E-01    0.763E-01
DAV:  10    -0.188504144594E+03    0.49947E-04   -0.63253E-04  1216   0.159E-01    0.568E-01
DAV:  11    -0.188504146370E+03   -0.17761E-05   -0.54249E-04  1216   0.110E-01    0.418E-01
DAV:  12    -0.188504164157E+03   -0.17787E-04   -0.33257E-04  1216   0.117E-01    0.309E-01
DAV:  13    -0.188504182077E+03   -0.17920E-04   -0.24481E-04  1216   0.796E-02    0.226E-01
DAV:  14    -0.188504199426E+03   -0.17349E-04   -0.16251E-04  1216   0.794E-02
   1 F= -.18850420E+03 E0= -.18850420E+03  d E =-.139744E-16
```

```
* Integrated atomic properties
# Integrable properties 1 to 4
# Id   cp   ncp   Name  Z   mult     Volume            Pop             Lap          electrons
  1    1    1      S    16  --   1.18529033E+02  1.50179568E+01  2.65438653E+00  5.38220017E+00
  2    2    2      S    16  --   1.26264237E+02  1.51953871E+01 -2.23574825E-01  5.40447324E+00
  3    3    3      S    16  --   1.22063438E+02  1.48292636E+01  3.24736031E+00  5.41021095E+00
  4    4    4      S    16  --   1.21912798E+02  1.48570684E+01  2.08034674E+00  5.39741505E+00
  5    5    5      S    16  --   1.24392169E+02  1.51158490E+01  3.80076184E+00  5.40358185E+00
  6    6    6      S    16  --   1.25887102E+02  1.47474894E+01  2.34958855E+00  5.40661628E+00
  7    7    7      Cl   17  --   1.90571476E+02  2.00324301E+01 -2.00752376E+00  7.16279066E+00
  8    8    8      Cl   17  --   1.86045296E+02  1.69470462E+01  1.69488539E+00  7.45140068E+00
  9    9    9      Cl   17  --   1.85362190E+02  1.72152776E+01 -9.88800911E-02  7.17635035E+00
  10   10   10     Cl   17  --   1.89459857E+02  1.66286952E+01 -1.34935654E-01  7.18114362E+00
  11   11   11     Cl   17  --   1.71249483E+02  1.66866494E+01  5.54126292E-01  7.34521543E+00
  12   12   12     Cl   17  --   1.73838350E+02  1.72631032E+01  5.51150216E+00  7.36077409E+00
  13   13   13     Cl   17  --   2.09508978E+02  1.71086131E+01 -2.39780070E-01  7.46991961E+00
  14   14   14     Cl   17  --   2.02230472E+02  1.70740107E+01 -1.56643493E+00  7.17048274E+00
  15   15   15     Cl   17  --   1.67926206E+02  1.85312076E+01 -1.14860255E+00  7.37717099E+00
  16   16   16     Cl   17  --   1.77411856E+02  1.73720904E+01  7.90550690E+00  7.37355588E+00
  17   17   17     Cl   17  --   1.74914704E+02  1.77107772E+01  5.72567816E+00  7.40851033E+00
  18   18   18     Cl   17  --   1.86692683E+02  1.70211673E+01  6.86223373E+00  7.36979806E+00
  19   19   19     Cl   17  --   2.13430789E+02  1.67849180E+01 -3.76301918E-01  7.17492683E+00
  20   20   20     Cl   17  --   1.95636306E+02  1.70640363E+01  4.24230444E-01  7.45230939E+00
  21   21   21     Cl   17  --   1.85123163E+02  1.85707385E+01 -2.18427832E-01  7.17041068E+00
  22   22   22     Cl   17  --   1.81206446E+02  1.77663954E+01  3.06633215E-01  7.17834989E+00
  23   23   23     Cl   17  --   1.75693249E+02  1.68206937E+01  1.69000186E+00  7.36424912E+00
  24   24   24     Cl   17  --   1.76178718E+02  1.68818032E+01  3.49645467E-01  7.35997698E+00
  25   25   25     Cl   17  --   2.02728376E+02  1.72045369E+01  7.85575250E-01  7.46443664E+00
  26   26   26     Cl   17  --   2.05933985E+02  1.93426361E+01 -2.34959915E-01  7.17575627E+00
  27   27   27     Cl   17  --   1.69716549E+02  1.73319491E+01  2.67864194E+00  7.40065235E+00
  28   28   28     Cl   17  --   1.81559789E+02  1.67423137E+01  1.05271884E+01  7.36381569E+00
  29   29   29     Cl   17  --   1.72871894E+02  1.65771855E+01  1.16861065E+00  7.40530882E+00
  30   30   30     Cl   17  --   1.88001327E+02  1.69117899E+01  7.54878877E+00  7.37927756E+00
  31   31   31     Cl   17  --   2.09409920E+02  2.08357403E+01  3.84409430E-01  7.17118084E+00
  32   32   32     Cl   17  --   1.97214289E+02  1.69544699E+01 -1.09819399E-01  7.45645550E+00
  33   33   33     Cl   17  --   1.85602479E+02  1.65770446E+01  8.55073824E-01  7.17071684E+00
  34   34   34     Cl   17  --   1.86898230E+02  1.68079408E+01  1.04926469E-01  7.16814606E+00
  35   35   35     Cl   17  --   1.82426946E+02  1.66305382E+01 -1.65602431E+00  7.36103893E+00
  36   36   36     Cl   17  --   1.81158257E+02  1.74497426E+01 -5.10652590E-01  7.36568992E+00
  37   37   37     Cl   17  --   2.01435109E+02  1.66860660E+01  6.59044532E-01  7.46146351E+00
  38   38   38     Cl   17  --   2.13190365E+02  1.67365922E+01  3.99738257E-01  7.18101067E+00
  39   39   39     Cl   17  --   1.74774688E+02  1.69880950E+01  2.46408025E+00  7.40281921E+00
  40   40   40     Cl   17  --   1.81460267E+02  1.76480143E+01  6.79290750E+00  7.37105938E+00
  41   41   41     Cl   17  --   1.76364419E+02  1.67618646E+01 -1.03898475E+00  7.40484697E+00
  42   42   42     Cl   17  --   1.79980241E+02  1.73492269E+01  1.24534857E+01  7.36832800E+00
  43   43   43     Pd   46  --   1.21039189E+02  4.68801470E+01 -4.46364644E+00  1.73683095E+01
  44   44   44     Pd   46  --   1.18692614E+02  4.40269033E+01 -2.45414559E+00  1.73671841E+01
  45   45   45     Pd   46  --   1.29900316E+02  4.35736539E+01 -1.53881654E+01  1.72952010E+01
  46   46   46     Pd   46  --   1.25889807E+02  4.55853846E+01 -6.97281107E+00  1.73019646E+01
  47   47   47     Pd   46  --   1.14041849E+02  4.36967894E+01 -3.09835565E+00  1.73714195E+01
  48   48   48     Pd   46  --   1.13964488E+02  4.35628048E+01 -8.23448954E+00  1.73724305E+01
  49   49   49     Pd   46  --   1.31019618E+02  4.66936971E+01 -2.39566148E+01  1.72907764E+01
  50   50   50     Pd   46  --   1.22478599E+02  4.33380958E+01  4.43846548E-01  1.72854804E+01
  51   51   51     Pd   46  --   1.14844714E+02  4.39627507E+01 -2.76362840E+00  1.73707807E+01
  52   52   52     Pd   46  --   1.14898943E+02  4.42198510E+01 -4.53832187E+00  1.73715185E+01
  53   53   53     Pd   46  --   1.30553086E+02  4.29506018E+01 -1.19481667E+01  1.72948791E+01
  54   54   54     Pd   46  --   1.23008409E+02  4.40366247E+01  9.60042910E-01  1.72862270E+01
------------------------------------------------------------------------------------------------
  Sum                            8.93258776E+03  1.24730572E+03  2.16271445E-13  5.04000007E+02
```

The error bar is the root of the sum of the squares of the two changes in each element's mean. It covers the settings and the choice between these two functionals, and not the choice of how to divide space.

| Element | First run (e) | Lighter settings (e) | HSE06 (e) | ± |
| --- | --- | --- | --- | --- |
| Pd | +0.657 | +0.661 | +0.669 | 0.009 |
| S | +0.578 | +0.583 | +0.599 | 0.017 |
| Cl | -0.315 | -0.317 | -0.323 | 0.006 |

Hirshfeld's rule divides space otherwise. It shares the density at each point among the atoms in proportion to their free, neutral densities, and usually gives smaller charges. Here it was applied to the smooth valence density of the first run.

```
* Integrated atomic properties
# Integrable properties 1 to 4
# Id   cp   ncp   Name  Z   mult     Volume            Pop             Lap          electrons
  1    1    1      S    16  --   1.45849311E+02  1.59828259E+01  1.28868027E+00  5.82800828E+00
  2    2    2      S    16  --   1.54193568E+02  1.57101391E+01  1.26412267E+00  5.83264910E+00
  3    3    3      S    16  --   1.48302383E+02  1.60795016E+01  1.27757542E+00  5.84458925E+00
  4    4    4      S    16  --   1.49044044E+02  1.54712387E+01  1.30762056E+00  5.83536708E+00
  5    5    5      S    16  --   1.52316666E+02  1.69397942E+01  1.29106469E+00  5.83875854E+00
  6    6    6      S    16  --   1.54036199E+02  1.54876241E+01  1.29021649E+00  5.83848827E+00
  7    7    7      Cl   17  --   1.82376887E+02  1.73625021E+01 -3.25813040E-01  6.99514572E+00
  8    8    8      Cl   17  --   1.70985402E+02  1.71919301E+01 -1.54709328E-01  7.26391726E+00
  9    9    9      Cl   17  --   1.78407567E+02  1.69164192E+01 -3.12107638E-01  7.01120190E+00
  10   10   10     Cl   17  --   1.82286612E+02  1.69414485E+01 -3.24832358E-01  7.00719094E+00
  11   11   11     Cl   17  --   1.63745594E+02  1.68565469E+01  8.77434472E-02  7.16475959E+00
  12   12   12     Cl   17  --   1.65039774E+02  1.69346752E+01  6.85835653E-02  7.17540633E+00
  13   13   13     Cl   17  --   1.91544936E+02  1.68737350E+01 -9.65679295E-02  7.30398742E+00
  14   14   14     Cl   17  --   1.96306631E+02  1.67551015E+01 -3.32544312E-01  6.98787306E+00
  15   15   15     Cl   17  --   1.57463199E+02  1.68381925E+01  5.43373641E-02  7.19127369E+00
  16   16   16     Cl   17  --   1.66908329E+02  1.71293588E+01  3.43895142E-02  7.18454632E+00
  17   17   17     Cl   17  --   1.62202880E+02  1.77471687E+01 -1.56063635E-02  7.20802609E+00
  18   18   18     Cl   17  --   1.75840632E+02  1.69006926E+01  6.44528037E-02  7.18693204E+00
  19   19   19     Cl   17  --   2.05727785E+02  1.69077152E+01 -3.39000029E-01  6.99426908E+00
  20   20   20     Cl   17  --   1.79089602E+02  1.68598355E+01 -1.56892585E-01  7.26760478E+00
  21   21   21     Cl   17  --   1.78346672E+02  1.80535367E+01 -3.15104439E-01  7.01458621E+00
  22   22   22     Cl   17  --   1.73876084E+02  1.66300295E+01 -3.07610286E-01  7.02613973E+00
  23   23   23     Cl   17  --   1.66089461E+02  1.87222792E+01  4.30102232E-02  7.17478317E+00
  24   24   24     Cl   17  --   1.67565705E+02  1.76667141E+01  6.54918045E-02  7.17454039E+00
  25   25   25     Cl   17  --   1.85334905E+02  1.70183429E+01 -1.75107333E-01  7.27471575E+00
  26   26   26     Cl   17  --   1.98374172E+02  1.65792293E+01 -3.21580629E-01  6.99763187E+00
  27   27   27     Cl   17  --   1.57850753E+02  1.72319027E+01 -3.06295471E-02  7.19156644E+00
  28   28   28     Cl   17  --   1.71626202E+02  1.69967589E+01  7.19062152E-02  7.18337008E+00
  29   29   29     Cl   17  --   1.60143883E+02  1.70109848E+01 -3.23695223E-02  7.19468418E+00
  30   30   30     Cl   17  --   1.76014991E+02  1.68636481E+01  3.49449120E-02  7.19318723E+00
  31   31   31     Cl   17  --   2.01115224E+02  1.69697900E+01 -3.34624855E-01  6.99459675E+00
  32   32   32     Cl   17  --   1.79716826E+02  1.69473418E+01 -1.57131519E-01  7.26961217E+00
  33   33   33     Cl   17  --   1.78977453E+02  1.66612417E+01 -3.00033659E-01  7.01996028E+00
  34   34   34     Cl   17  --   1.80211352E+02  1.74016245E+01 -3.01477761E-01  7.01859592E+00
  35   35   35     Cl   17  --   1.73308331E+02  1.70716978E+01  7.04623410E-02  7.17579146E+00
  36   36   36     Cl   17  --   1.71629244E+02  1.67245645E+01  6.65859421E-02  7.17946874E+00
  37   37   37     Cl   17  --   1.83645369E+02  1.70846485E+01 -1.61594862E-01  7.27385356E+00
  38   38   38     Cl   17  --   2.04852074E+02  1.70141444E+01 -3.38499574E-01  6.99787873E+00
  39   39   39     Cl   17  --   1.62171961E+02  1.74321891E+01 -3.13848587E-02  7.19343022E+00
  40   40   40     Cl   17  --   1.70918553E+02  1.73501585E+01  5.04670671E-02  7.18610094E+00
  41   41   41     Cl   17  --   1.63308685E+02  1.76562346E+01 -3.63125797E-02  7.19474081E+00
  42   42   42     Cl   17  --   1.69887927E+02  1.68202482E+01  6.89724727E-02  7.18572909E+00
  43   43   43     Pd   46  --   1.37334899E+02  4.46877339E+01 -4.55451974E-01  1.76511340E+01
  44   44   44     Pd   46  --   1.35733941E+02  4.54791982E+01 -4.70239790E-01  1.76546516E+01
  45   45   45     Pd   46  --   1.49747387E+02  4.50792923E+01 -1.43878543E-01  1.76636435E+01
  46   46   46     Pd   46  --   1.45332359E+02  4.40145325E+01 -1.65047736E-01  1.76648290E+01
  47   47   47     Pd   46  --   1.30113765E+02  4.45538675E+01 -4.52521186E-01  1.76628413E+01
  48   48   48     Pd   46  --   1.29687992E+02  4.40144582E+01 -4.45332347E-01  1.76641401E+01
  49   49   49     Pd   46  --   1.51603975E+02  4.39581937E+01 -1.46898373E-01  1.76593599E+01
  50   50   50     Pd   46  --   1.41137837E+02  4.42145219E+01 -1.26957766E-01  1.76569486E+01
  51   51   51     Pd   46  --   1.31146857E+02  4.42483025E+01 -4.51981507E-01  1.76632134E+01
  52   52   52     Pd   46  --   1.31281555E+02  4.40270483E+01 -4.58799272E-01  1.76634759E+01
  53   53   53     Pd   46  --   1.50470157E+02  4.50315122E+01 -1.46573457E-01  1.76633113E+01
  54   54   54     Pd   46  --   1.42363208E+02  4.39652735E+01 -1.35410812E-01  1.76574922E+01
------------------------------------------------------------------------------------------------
  Sum                            8.93258776E+03  1.24506769E+03  2.34406633E-10  5.03999999E+02
```

critic2 took 16.9 s, reading the grids included, with 16 threads (AMD EPYC).

| Element | Valence | Mean N | Hirshfeld charge (e) | Bader charge (e) |
| --- | --- | --- | --- | --- |
| Pd | 18 | 17.660 | +0.340 | +0.657 |
| S | 6 | 5.836 | +0.164 | +0.578 |
| Cl | 7 | 7.140 | -0.140 | -0.315 |

The nominal charges are oxidation states that were assumed with the composition, and not calculated, so they need not be this structure's. Against them the mean Bader charges are Pd +0.66 for +4 (16%), S +0.58 for -2 (the opposite sign) and Cl -0.32 for -1 (32%).

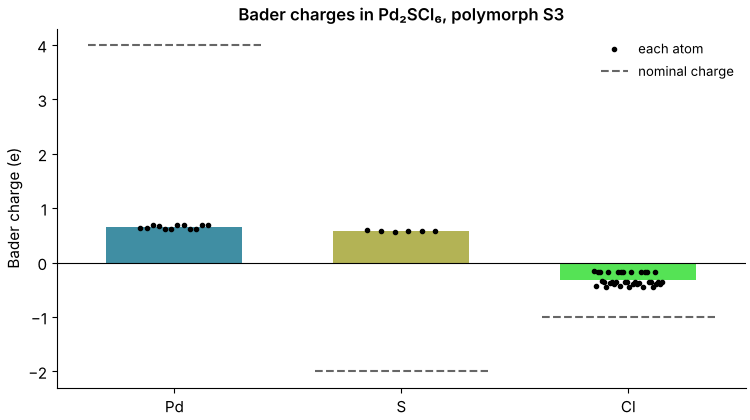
The Bader charge of each atom (dots) and each element's mean (bars), with the assumed nominal charges (dashed).

Neighbours are pairs with no third atom in the sphere that they span, and within 1.2 times either atom's nearest distance, with each distance scaled by the two covalent radii. A contact with under a fifth of the density of the densest one between the same elements is left out, as is one whose line dips twice. Along each pair's straight line the density of all electrons was interpolated, and its least value found. That lies close to the bond critical point of an unbent bond. It is low where closed shells touch, and higher where electrons are shared. Its place divides the distance into two radii.

| Pair | Distance (Å) | In the cell | Least density (e/Å³) | First radius (Å) | Second radius (Å) |
| --- | --- | --- | --- | --- | --- |
| S1–Cl8 | 2.018 | 1 | 1.082 | 0.95 | 1.07 |
| S3–Cl20 | 2.018 | 1 | 1.081 | 0.93 | 1.09 |
| S2–Cl1 | 2.020 | 1 | 1.082 | 0.95 | 1.07 |
| S6–Cl25 | 2.024 | 1 | 1.071 | 0.95 | 1.07 |
| S5–Cl32 | 2.025 | 1 | 1.067 | 0.95 | 1.07 |
| S4–Cl13 | 2.026 | 1 | 1.067 | 0.95 | 1.07 |
| S2–Cl3 | 2.029 | 1 | 1.062 | 0.95 | 1.08 |
| S1–Cl4 | 2.033 | 1 | 1.053 | 0.96 | 1.08 |
| S4–Cl15 | 2.038 | 1 | 1.048 | 0.96 | 1.08 |
| S5–Cl28 | 2.042 | 1 | 1.042 | 0.96 | 1.08 |
| S6–Cl27 | 2.042 | 1 | 1.039 | 0.96 | 1.08 |
| S3–Cl16 | 2.048 | 1 | 1.029 | 0.96 | 1.09 |
| Pd5–S4 | 2.204 | 1 | 0.834 | 1.08 | 1.12 |
| Pd10–S5 | 2.204 | 1 | 0.834 | 1.08 | 1.12 |
| Pd1–S2 | 2.205 | 1 | 0.828 | 1.08 | 1.12 |
| Pd9–S6 | 2.205 | 1 | 0.835 | 1.08 | 1.12 |
| Pd6–S3 | 2.209 | 1 | 0.825 | 1.08 | 1.13 |
| Pd2–S1 | 2.212 | 1 | 0.820 | 1.08 | 1.13 |
| Pd1–Cl7 | 2.283 | 1 | 0.658 | 1.12 | 1.16 |
| Pd2–Cl2 | 2.294 | 1 | 0.637 | 1.12 | 1.17 |
| Pd4–Cl9 | 2.298 | 1 | 0.624 | 1.10 | 1.19 |
| Pd10–Cl26 | 2.303 | 1 | 0.626 | 1.13 | 1.17 |
| Pd11–Cl5 | 2.304 | 1 | 0.614 | 1.11 | 1.20 |
| Pd6–Cl14 | 2.305 | 1 | 0.624 | 1.13 | 1.18 |
| Pd3–Cl6 | 2.306 | 1 | 0.608 | 1.11 | 1.20 |
| Pd3–Cl10 | 2.308 | 1 | 0.607 | 1.11 | 1.20 |
| Pd9–Cl31 | 2.309 | 1 | 0.617 | 1.11 | 1.20 |
| Pd7–Cl18 | 2.311 | 1 | 0.600 | 1.11 | 1.20 |
| Pd7–Cl29 | 2.311 | 1 | 0.601 | 1.11 | 1.20 |
| Pd5–Cl19 | 2.313 | 1 | 0.612 | 1.11 | 1.20 |
| Pd7–Cl22 | 2.314 | 1 | 0.600 | 1.11 | 1.20 |
| Pd8–Cl23 | 2.314 | 1 | 0.597 | 1.11 | 1.20 |
| Pd8–Cl21 | 2.314 | 1 | 0.597 | 1.11 | 1.20 |
| Pd3–Cl17 | 2.315 | 1 | 0.595 | 1.11 | 1.20 |
| Pd12–Cl33 | 2.315 | 1 | 0.597 | 1.11 | 1.20 |
| Pd7–Cl36 | 2.316 | 1 | 0.598 | 1.11 | 1.20 |
| Pd12–Cl35 | 2.316 | 1 | 0.595 | 1.11 | 1.20 |
| Pd11–Cl30 | 2.317 | 1 | 0.591 | 1.11 | 1.20 |
| Pd4–Cl5 | 2.318 | 1 | 0.592 | 1.11 | 1.21 |
| Pd4–Cl11 | 2.319 | 1 | 0.590 | 1.11 | 1.21 |
| Pd11–Cl12 | 2.320 | 1 | 0.591 | 1.11 | 1.21 |
| Pd4–Cl6 | 2.321 | 1 | 0.588 | 1.11 | 1.21 |
| Pd8–Cl18 | 2.321 | 1 | 0.589 | 1.11 | 1.21 |
| Pd11–Cl34 | 2.322 | 1 | 0.589 | 1.11 | 1.21 |
| Pd12–Cl30 | 2.322 | 1 | 0.589 | 1.11 | 1.21 |
| Pd12–Cl29 | 2.323 | 1 | 0.586 | 1.12 | 1.21 |
| Pd8–Cl17 | 2.326 | 1 | 0.582 | 1.12 | 1.21 |
| Pd2–Cl12 | 2.329 | 1 | 0.579 | 1.12 | 1.21 |
| Pd10–Cl36 | 2.333 | 1 | 0.575 | 1.12 | 1.21 |
| Pd5–Cl22 | 2.335 | 1 | 0.574 | 1.12 | 1.21 |
| Pd3–Cl24 | 2.336 | 1 | 0.572 | 1.12 | 1.21 |
| Pd9–Cl34 | 2.336 | 1 | 0.570 | 1.12 | 1.21 |
| Pd2–Cl9 | 2.349 | 1 | 0.555 | 1.13 | 1.22 |
| Pd6–Cl24 | 2.349 | 1 | 0.555 | 1.13 | 1.22 |
| Pd1–Cl10 | 2.355 | 1 | 0.544 | 1.13 | 1.22 |
| Pd6–Cl21 | 2.362 | 1 | 0.535 | 1.13 | 1.23 |
| Pd10–Cl33 | 2.363 | 1 | 0.533 | 1.13 | 1.23 |
| Pd9–Cl35 | 2.365 | 1 | 0.530 | 1.14 | 1.23 |
| Pd5–Cl23 | 2.366 | 1 | 0.530 | 1.14 | 1.23 |
| Pd1–Cl11 | 2.376 | 1 | 0.521 | 1.14 | 1.24 |

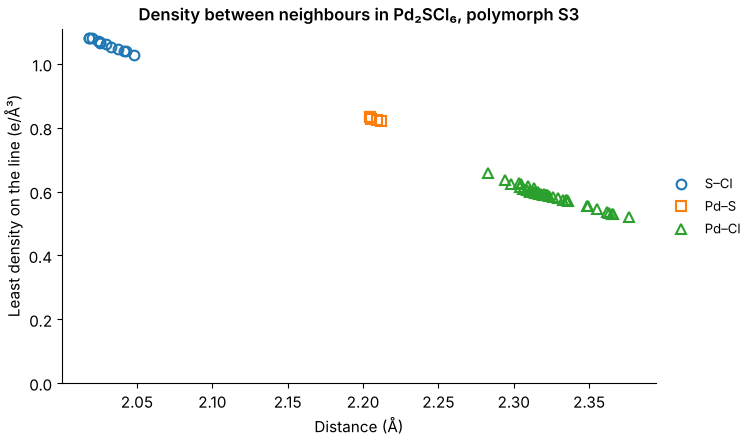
The least electron density on the straight line between each pair of neighbours, against their distance.

This is the density in e/Å³ along the densest contact of each pair of elements, against the share of the way from the first atom to the second.

| Share | S–Cl, 2.02 Å | Pd–S, 2.20 Å | Pd–Cl, 2.28 Å |
| --- | --- | --- | --- |
| 0.15 | 16.3 | 21.5 | 19.4 |
| 0.20 | 4.21 | 12 | 11.3 |
| 0.25 | 1.78 | 7.06 | 6.28 |
| 0.30 | 1.35 | 3.68 | 3.12 |
| 0.35 | 1.21 | 1.95 | 1.59 |
| 0.40 | 1.13 | 1.19 | 0.938 |
| 0.45 | 1.08 | 0.896 | 0.698 |
| 0.50 | 1.1 | 0.835 | 0.662 |
| 0.55 | 1.17 | 0.906 | 0.747 |
| 0.60 | 1.32 | 1.06 | 0.926 |
| 0.65 | 1.53 | 1.26 | 1.19 |
| 0.70 | 1.77 | 1.48 | 1.53 |
| 0.75 | 2.12 | 1.75 | 1.88 |
| 0.80 | 3.85 | 3 | 2.6 |
| 0.85 | 14.6 | 11 | 8.11 |

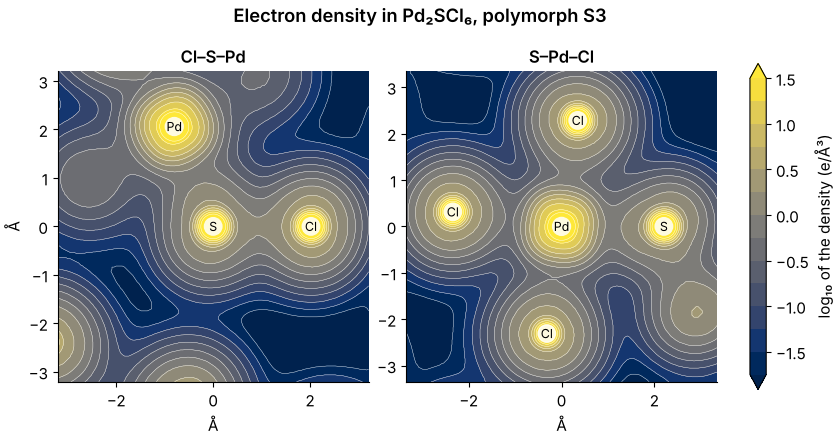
The density of all electrons in planes through Cl–S–Pd and S–Pd–Cl, with contours a quarter of a decade apart. Atoms within 0.35 Å of a plane are labelled.

The electron localisation function, ELF, is near 1 where electrons pair, 0.5 in a uniform gas, and near 0 between closed shells. It was found from the smooth valence orbitals on a grid of 48×54×140 points, so it is only qualitative near a nucleus, and means nothing inside the cores. These are its values along the same lines.

| Share | S–Cl | Pd–S | Pd–Cl |
| --- | --- | --- | --- |
| 0.25 | 0.61 | 0.56 | 0.54 |
| 0.30 | 0.74 | 0.45 | 0.42 |
| 0.35 | 0.80 | 0.32 | 0.28 |
| 0.40 | 0.81 | 0.23 | 0.19 |
| 0.45 | 0.80 | 0.25 | 0.21 |
| 0.50 | 0.79 | 0.43 | 0.38 |
| 0.55 | 0.78 | 0.68 | 0.61 |
| 0.60 | 0.78 | 0.85 | 0.77 |
| 0.65 | 0.76 | 0.91 | 0.82 |
| 0.70 | 0.70 | 0.92 | 0.81 |
| 0.75 | 0.58 | 0.89 | 0.75 |

| Pair | Mean ELF where the density is least |
| --- | --- |
| S–Cl | 0.79 |
| Pd–S | 0.38 |
| Pd–Cl | 0.26 |

Its maxima above 0.6 that lie over 0.45 Å from every nucleus mark bonding pairs, lone pairs, or the closed outer shell of an anion or a cation. One this close to a heavy atom can lie inside its core. In a void with almost no density the function is unreliable. Those over 0.5 Å beyond the nearest atom's covalent radius aren't listed. This is the highest beside each site.

| Nearest site | ELF | Fractional position | Distance (Å) | Next nearest | Its distance (Å) |
| --- | --- | --- | --- | --- | --- |
| S1 | 0.98 | 0.000 0.204 0.129 | 0.79 | Cl8 | 2.33 |
| S4 | 0.98 | 0.042 0.130 0.521 | 0.85 | Cl15 | 2.46 |
| S6 | 0.98 | 0.062 0.778 0.864 | 0.81 | Cl27 | 2.39 |
| S5 | 0.98 | 0.958 0.556 0.807 | 0.92 | Cl32 | 2.45 |
| S3 | 0.98 | 0.938 0.907 0.471 | 0.81 | Cl20 | 2.31 |
| S2 | 0.98 | 0.125 0.407 0.321 | 0.87 | Cl1 | 2.36 |
| Cl15 | 0.93 | 0.979 0.407 0.593 | 0.78 | S4 | 2.38 |
| Cl3 | 0.93 | 0.917 0.722 0.229 | 0.82 | S2 | 2.40 |
| Cl28 | 0.93 | 0.000 0.259 0.750 | 0.79 | S5 | 2.34 |
| Cl27 | 0.93 | 0.000 0.074 0.914 | 0.76 | S6 | 2.35 |
| Cl4 | 0.93 | 0.042 0.944 0.057 | 0.76 | S1 | 2.37 |
| Cl5 | 0.93 | 0.750 0.722 0.071 | 0.79 | Pd11 | 2.57 |
| Cl1 | 0.93 | 0.021 0.315 0.214 | 0.78 | S2 | 2.33 |
| Cl16 | 0.93 | 0.000 0.611 0.414 | 0.75 | S3 | 2.34 |
| Cl6 | 0.93 | 0.250 0.926 0.257 | 0.78 | Pd3 | 2.61 |
| Cl25 | 0.93 | 0.167 0.667 0.000 | 0.76 | S6 | 2.39 |
| Cl18 | 0.93 | 0.250 0.611 0.593 | 0.75 | Pd7 | 2.62 |
| Cl20 | 0.93 | 0.000 0.037 0.371 | 0.77 | S3 | 2.32 |
| Cl13 | 0.93 | 0.146 0.000 0.657 | 0.76 | S4 | 2.38 |
| Cl8 | 0.93 | 0.833 0.370 0.007 | 0.76 | S1 | 2.40 |
| Cl29 | 0.93 | 0.729 0.056 0.736 | 0.85 | Pd7 | 2.66 |
| Cl32 | 0.93 | 0.854 0.667 0.671 | 0.75 | S5 | 2.38 |
| Cl17 | 0.93 | 0.750 0.407 0.407 | 0.84 | Pd3 | 2.66 |
| Cl30 | 0.92 | 0.271 0.278 0.929 | 0.85 | Pd12 | 2.69 |
| Cl9 | 0.92 | 0.375 0.130 0.193 | 0.75 | Pd4 | 2.63 |
| Cl22 | 0.92 | 0.542 0.037 0.650 | 0.81 | Pd7 | 2.60 |
| Cl36 | 0.92 | 0.458 0.648 0.679 | 0.76 | Pd10 | 2.63 |
| Cl34 | 0.92 | 0.562 0.685 0.986 | 0.76 | Pd9 | 2.62 |
| Cl12 | 0.92 | 0.458 0.296 0.021 | 0.79 | Pd11 | 2.61 |
| Cl21 | 0.92 | 0.292 0.833 0.450 | 0.78 | Pd8 | 2.60 |
| Cl24 | 0.92 | 0.417 0.981 0.350 | 0.80 | Pd3 | 2.58 |
| Cl33 | 0.92 | 0.333 0.481 0.850 | 0.80 | Pd12 | 2.60 |
| Cl10 | 0.92 | 0.458 0.389 0.343 | 0.82 | Pd3 | 2.67 |
| Cl23 | 0.92 | 0.667 0.204 0.479 | 0.81 | Pd8 | 2.58 |
| Cl35 | 0.92 | 0.729 0.833 0.879 | 0.82 | Pd12 | 2.71 |
| Cl11 | 0.92 | 0.667 0.481 0.179 | 0.75 | Pd4 | 2.66 |
| Cl7 | 0.91 | 0.083 0.519 0.143 | 0.77 | Pd1 | 2.54 |
| Cl19 | 0.91 | 0.167 0.241 0.436 | 0.76 | S4 | 2.63 |
| Cl31 | 0.91 | 0.208 0.852 0.771 | 0.81 | Pd9 | 2.68 |
| Cl14 | 0.91 | 0.771 0.833 0.564 | 0.80 | Pd6 | 2.67 |
| Cl2 | 0.91 | 0.688 0.130 0.243 | 0.77 | Pd2 | 2.54 |
| Cl26 | 0.91 | 0.812 0.444 0.893 | 0.74 | S5 | 2.61 |
| Pd7 | 0.73 | 0.458 0.407 0.657 | 0.53 | Cl18 | 1.97 |
| Pd8 | 0.72 | 0.542 0.463 0.486 | 0.56 | Cl23 | 1.94 |
| Pd4 | 0.72 | 0.458 0.870 0.179 | 0.55 | Cl9 | 1.93 |
| Pd3 | 0.72 | 0.479 0.741 0.321 | 0.53 | Cl24 | 1.96 |
| Pd11 | 0.72 | 0.479 0.981 0.986 | 0.52 | Cl34 | 1.97 |
| Pd12 | 0.72 | 0.562 0.111 0.821 | 0.57 | Cl35 | 1.93 |
| Pd2 | 0.72 | 0.604 0.167 0.114 | 0.54 | Cl9 | 2.00 |
| Pd9 | 0.72 | 0.417 0.833 0.857 | 0.55 | Cl35 | 1.98 |
| Pd1 | 0.72 | 0.354 0.481 0.193 | 0.56 | Cl7 | 1.92 |
| Pd10 | 0.71 | 0.604 0.481 0.807 | 0.51 | Cl26 | 2.01 |
| Pd6 | 0.71 | 0.562 0.852 0.443 | 0.55 | Cl21 | 1.98 |
| Pd5 | 0.71 | 0.417 0.167 0.550 | 0.50 | Cl23 | 2.00 |

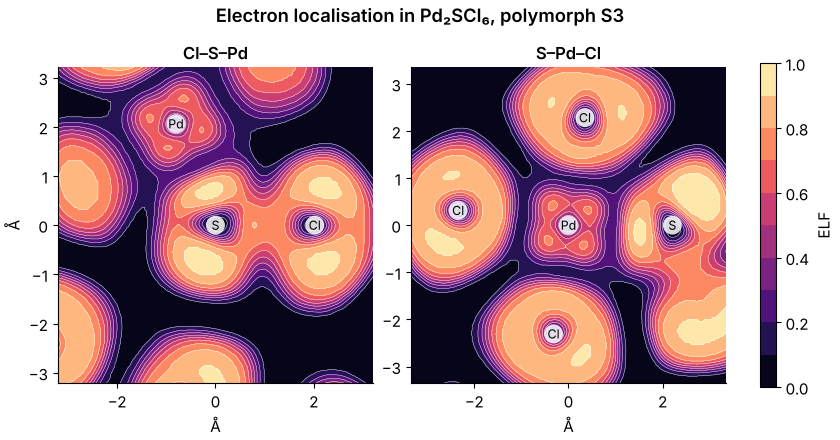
The electron localisation function of the valence electrons in planes through Cl–S–Pd and S–Pd–Cl. Atoms within 0.35 Å of a plane are labelled, and values inside their cores mean nothing. Any specks or ragged edges where the density is low are numerical noise.

VASP averages an electron's electrostatic energy in the smooth density over a small sphere round each nucleus. Between atoms of one element, a lower energy tends to bind the core electrons more tightly. It isn't a core level, which also feels exchange and correlation, and the true shape of the atom's own shells inside its sphere. So calculated core levels can split by more or less. These are VASP's values in eV, with the atoms in order of atomic number.

```
 average (electrostatic) potential at core
       1-145.1076       2-144.9944       3-145.0204       4-145.1262       5-145.0567
       6-145.0454       7-152.3425       8-150.5193       9-152.3454      10-152.4055
      11-151.6736      12-151.6920      13-150.0802      14-152.3461      15-151.4387
      16-151.4869      17-151.3657      18-151.4150      19-152.3792      20-150.5461
      21-152.3873      22-152.3196      23-151.7314      24-151.7322      25-150.5245
      26-152.3162      27-151.5812      28-151.4538      29-151.5893      30-151.3829
      31-152.3361      32-150.5293      33-152.3123      34-152.3200      35-151.6915
      36-151.6615      37-150.4966      38-152.3489      39-151.5525      40-151.4474
      41-151.5433      42-151.4392      43-100.4087      44-100.4485      45-100.2728
      46-100.2222      47-100.4630      48-100.4230      49-100.2875      50-100.3392
      51-100.4131      52-100.4199      53-100.2313      54-100.2988
```

| Site | Energy at the core (eV) | Below the element's mean (eV) | Madelung potential of the Bader charges (V) | Of the nominal charges (V) |
| --- | --- | --- | --- | --- |
| Pd1 | -100.409 | +0.06 | -4.60 | -27.71 |
| Pd2 | -100.448 | +0.10 | -4.77 | -27.02 |
| Pd3 | -100.273 | -0.08 | -5.24 | -21.99 |
| Pd4 | -100.222 | -0.13 | -5.92 | -19.65 |
| Pd5 | -100.463 | +0.11 | -3.42 | -27.85 |
| Pd6 | -100.423 | +0.07 | -3.42 | -27.79 |
| Pd7 | -100.287 | -0.06 | -5.45 | -21.97 |
| Pd8 | -100.339 | -0.01 | -4.93 | -21.32 |
| Pd9 | -100.413 | +0.06 | -4.21 | -26.90 |
| Pd10 | -100.420 | +0.07 | -4.03 | -27.15 |
| Pd11 | -100.231 | -0.12 | -6.05 | -20.82 |
| Pd12 | -100.299 | -0.05 | -5.63 | -20.33 |
| S1 | -145.108 | +0.05 | -4.23 | +10.01 |
| S2 | -144.994 | -0.06 | -3.40 | +9.40 |
| S3 | -145.020 | -0.04 | -2.82 | +8.34 |
| S4 | -145.126 | +0.07 | -2.91 | +8.57 |
| S5 | -145.057 | 0.00 | -3.41 | +9.40 |
| S6 | -145.045 | -0.01 | -3.59 | +9.79 |
| Cl1 | -152.343 | +0.71 | +1.43 | -4.48 |
| Cl2 | -150.519 | -1.11 | +2.89 | +8.26 |
| Cl3 | -152.345 | +0.71 | +2.24 | +2.15 |
| Cl4 | -152.405 | +0.77 | +1.85 | +3.06 |
| Cl5 | -151.674 | +0.04 | +2.81 | +20.80 |
| Cl6 | -151.692 | +0.06 | +3.62 | +20.07 |
| Cl7 | -150.080 | -1.55 | +2.44 | +8.83 |
| Cl8 | -152.346 | +0.71 | +0.72 | -4.02 |
| Cl9 | -151.439 | -0.19 | +3.40 | +20.53 |
| Cl10 | -151.487 | -0.14 | +3.85 | +16.49 |
| Cl11 | -151.366 | -0.27 | +3.44 | +20.03 |
| Cl12 | -151.415 | -0.22 | +2.87 | +17.75 |
| Cl13 | -152.379 | +0.75 | +1.67 | -5.00 |
| Cl14 | -150.546 | -1.09 | +3.84 | +8.64 |
| Cl15 | -152.387 | +0.76 | +2.61 | +0.47 |
| Cl16 | -152.320 | +0.69 | +2.97 | +0.15 |
| Cl17 | -151.731 | +0.10 | +4.44 | +18.52 |
| Cl18 | -151.732 | +0.10 | +4.08 | +18.68 |
| Cl19 | -150.524 | -1.11 | +4.47 | +8.36 |
| Cl20 | -152.316 | +0.68 | +1.80 | -5.51 |
| Cl21 | -151.581 | -0.05 | +4.91 | +17.01 |
| Cl22 | -151.454 | -0.18 | +3.56 | +16.37 |
| Cl23 | -151.589 | -0.04 | +4.98 | +17.45 |
| Cl24 | -151.383 | -0.25 | +3.80 | +16.44 |
| Cl25 | -152.336 | +0.70 | +0.87 | -3.66 |
| Cl26 | -150.529 | -1.10 | +3.25 | +9.93 |
| Cl27 | -152.312 | +0.68 | +1.92 | +1.59 |
| Cl28 | -152.320 | +0.69 | +2.15 | +1.12 |
| Cl29 | -151.691 | +0.06 | +3.72 | +19.49 |
| Cl30 | -151.661 | +0.03 | +3.44 | +19.90 |
| Cl31 | -150.497 | -1.13 | +3.43 | +9.57 |
| Cl32 | -152.349 | +0.72 | +1.53 | -4.73 |
| Cl33 | -151.553 | -0.08 | +4.27 | +18.17 |
| Cl34 | -151.447 | -0.18 | +2.95 | +17.56 |
| Cl35 | -151.543 | -0.09 | +4.19 | +18.23 |
| Cl36 | -151.439 | -0.19 | +3.47 | +16.56 |

The Madelung potentials are Ewald sums over point charges at the other nuclei. A higher one binds electrons more tightly, but it leaves out the atom's own charge and the shapes of its neighbours, so it need not follow small shifts. Their energy, E = ½ Σ qV, is -0.81 eV per atom with the Bader charges and -15.16 with the nominal ones.

## Thermal expansion and heat capacity of polymorph S3

The phonons here are calculated in the learned interatomic potential that was used for the structure search.

A harmonic crystal doesn't expand. A real one does because its frequencies change with strain, so that straining it can lower the phonons' free energy at the cost of some elastic energy. Two routes are taken. The first expands to first order about the static structure, which gives every direction. The second finds the least of the free energy over several volumes, which also gives the bulk modulus against temperature, but it keeps the static shape of the cell at each volume. Neither includes the change of frequency that the phonons' own amplitudes bring.

### Polymorph S3

The structure (P1, 54 atoms) was taken from DFT and relaxed again in the learned potential, since phonons need a structure at rest in the forces that are used. Its volume went from 24.512 to 24.485 Å³ per atom, a change of −0.1%, and the furthest that an atom moved within the cell was 0.124 Å. The conventional cell is then a = 7.824, b = 8.818 and c = 21.680 Å, with α = 79.5°, β = 85.7° and γ = 64.0°.

The force constants come from moving each of the 54 atoms of the primitive cell by ±0.02 Å along three axes, in a supercell of 1836 atoms whose shortest repeat is 36.3 Å. On a mesh of 10×10×4 wave vectors, which avoids Γ, the frequencies reach 15.88 THz and average 6.07 THz. The lowest is 0.10 THz, so none is imaginary.

The mesh's modes are spread as follows, per atom of the crystal. Each mode is divided among the elements by their shares of its kinetic energy.

| Frequency (THz) | All | S | Cl | Pd |
| --- | --- | --- | --- | --- |
| 0.00 to 0.53 | 0.0235 | 0.0015 | 0.0118 | 0.0102 |
| 0.53 to 1.06 | 0.1822 | 0.0107 | 0.1217 | 0.0498 |
| 1.06 to 1.59 | 0.2105 | 0.0165 | 0.1425 | 0.0515 |
| 1.59 to 2.12 | 0.1662 | 0.0150 | 0.1077 | 0.0436 |
| 2.12 to 2.65 | 0.1447 | 0.0102 | 0.0899 | 0.0446 |
| 2.65 to 3.18 | 0.2176 | 0.0053 | 0.1304 | 0.0819 |
| 3.18 to 3.71 | 0.1682 | 0.0033 | 0.1092 | 0.0558 |
| 3.71 to 4.23 | 0.1557 | 0.0032 | 0.1168 | 0.0358 |
| 4.23 to 4.76 | 0.1757 | 0.0059 | 0.1362 | 0.0337 |
| 4.76 to 5.29 | 0.2407 | 0.0150 | 0.1637 | 0.0621 |
| 5.29 to 5.82 | 0.0741 | 0.0012 | 0.0556 | 0.0173 |
| 5.82 to 6.35 | 0.0185 | 0.0001 | 0.0156 | 0.0029 |
| 6.88 to 7.41 | 0.1111 | 0.0274 | 0.0801 | 0.0036 |
| 7.41 to 7.94 | 0.0370 | 0.0003 | 0.0347 | 0.0021 |
| 7.94 to 8.47 | 0.0953 | 0.0017 | 0.0855 | 0.0080 |
| 8.47 to 9.00 | 0.1282 | 0.0034 | 0.1086 | 0.0162 |
| 9.00 to 9.53 | 0.1098 | 0.0040 | 0.0974 | 0.0084 |
| 9.53 to 10.06 | 0.1985 | 0.0475 | 0.1161 | 0.0350 |
| 10.06 to 10.59 | 0.1904 | 0.0147 | 0.1158 | 0.0599 |
| 10.59 to 11.12 | 0.0185 | 0.0002 | 0.0122 | 0.0061 |
| 11.12 to 11.64 | 0.1111 | 0.0218 | 0.0513 | 0.0380 |
| 14.29 to 14.82 | 0.0003 | 0.0002 | 0.0001 | 0.0000 |
| 14.82 to 15.35 | 0.1108 | 0.0596 | 0.0511 | 0.0001 |
| 15.35 to 15.88 | 0.1111 | 0.0648 | 0.0461 | 0.0002 |

#### Heat capacity and entropy

With x = hν/kT, a mode adds k·x²eˣ/(eˣ − 1)² to the heat capacity, k[x/(eˣ − 1) − ln(1 − e⁻ˣ)] to the entropy, and hν/2 + kT ln(1 − e⁻ˣ) to the free energy. These are averaged over the mesh, and given per atom. The mean square frequency is 54.07 THz², which corresponds to a Debye temperature of (h/k)·√(5⟨ν²⟩/3) = 456 K.

| T (K) | Free energy (meV) | Energy (meV) | Entropy (k) | Cv (k) | Cv (J/(g K)) |
| --- | --- | --- | --- | --- | --- |
| 0 | 37.66 | 37.66 | 0.0000 | 0.0000 | 0.0000 |
| 30 | 37.35 | 38.23 | 0.3421 | 0.5499 | 0.0899 |
| 40 | 36.97 | 38.80 | 0.5304 | 0.7673 | 0.1255 |
| 50 | 36.43 | 39.55 | 0.7233 | 0.9652 | 0.1578 |
| 75 | 34.36 | 42.09 | 1.1961 | 1.3776 | 0.2253 |
| 100 | 31.30 | 45.42 | 1.6387 | 1.7024 | 0.2784 |
| 125 | 27.32 | 49.38 | 2.0473 | 1.9584 | 0.3203 |
| 150 | 22.50 | 53.82 | 2.4227 | 2.1574 | 0.3528 |
| 200 | 10.60 | 63.75 | 3.0841 | 2.4305 | 0.3975 |
| 250 | −3.93 | 74.61 | 3.6458 | 2.5971 | 0.4247 |
| 300 | −20.71 | 86.05 | 4.1294 | 2.7030 | 0.4420 |
| 350 | −39.43 | 97.85 | 4.5517 | 2.7733 | 0.4535 |
| 400 | −59.86 | 109.91 | 4.9253 | 2.8219 | 0.4615 |
| 450 | −81.81 | 122.15 | 5.2598 | 2.8567 | 0.4672 |
| 500 | −105.14 | 134.52 | 5.5622 | 2.8824 | 0.4714 |
| 600 | −155.41 | 159.52 | 6.0911 | 2.9169 | 0.4770 |
| 700 | −209.90 | 184.75 | 6.5424 | 2.9383 | 0.4805 |
| 800 | −268.00 | 210.14 | 6.9358 | 2.9524 | 0.4828 |
| 900 | −329.30 | 235.62 | 7.2841 | 2.9622 | 0.4844 |
| 1000 | −393.44 | 261.18 | 7.5966 | 2.9692 | 0.4856 |

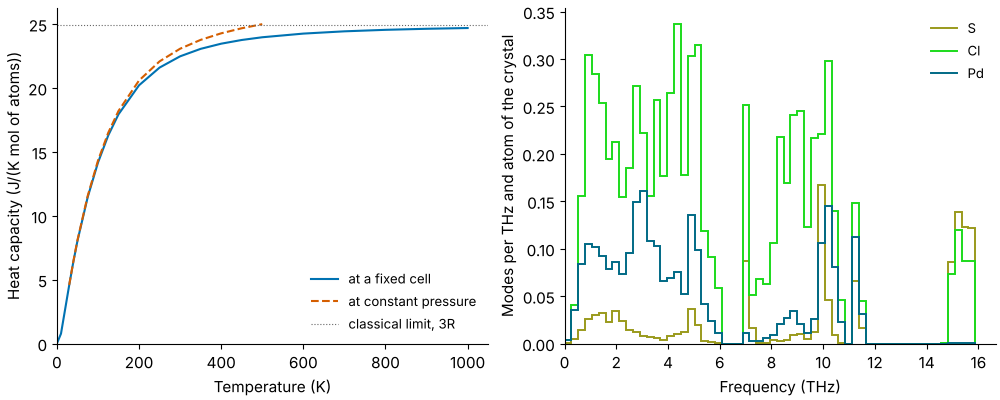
The lattice's heat capacity in S3 (left), and the density of the phonons from which it comes, divided among the elements by their shares of each mode's kinetic energy (right). The curve at constant pressure ends before the strain from warming passes 1.7% in the mean or 3% in one direction.

#### Stiffness

The cell was strained by ±0.6% in each of the six Voigt directions, with shears as engineering strains, and its atoms were relaxed each time. x, y and z are the Cartesian axes in which the conventional cell's unit vectors are a = (1.000, 0.000, 0.000), b = (0.438, 0.899, 0.000), c = (0.075, 0.166, 0.983). Stresses are in GPa, and positive in tension.

| Strain | xx | yy | zz | yz | xz | xy | Energy (meV/atom) | Largest shift (Å) |
| --- | --- | --- | --- | --- | --- | --- | --- | --- |
| +xx | 0.109 | 0.037 | 0.043 | −0.008 | −0.001 | 0.006 | 0.051 | 0.031 |
| −xx | −0.119 | −0.041 | −0.048 | 0.010 | 0.002 | −0.008 | 0.053 | 0.033 |
| +yy | 0.038 | 0.156 | 0.041 | 0.006 | −0.006 | −0.006 | 0.072 | 0.018 |
| −yy | −0.041 | −0.171 | −0.044 | −0.006 | 0.006 | 0.006 | 0.077 | 0.020 |
| +zz | 0.045 | 0.041 | 0.143 | −0.014 | −0.013 | 0.000 | 0.066 | 0.034 |
| −zz | −0.046 | −0.043 | −0.150 | 0.015 | 0.014 | −0.001 | 0.068 | 0.035 |
| +yz | −0.009 | 0.005 | −0.015 | 0.034 | 0.012 | −0.008 | 0.015 | 0.013 |
| −yz | 0.009 | −0.007 | 0.014 | −0.034 | −0.012 | 0.008 | 0.015 | 0.013 |
| +xz | −0.002 | −0.006 | −0.014 | 0.012 | 0.035 | −0.004 | 0.016 | 0.022 |
| −xz | 0.001 | 0.005 | 0.013 | −0.012 | −0.034 | 0.004 | 0.015 | 0.022 |
| +xy | 0.007 | −0.007 | 0.000 | −0.008 | −0.004 | 0.021 | 0.009 | 0.015 |
| −xy | −0.007 | 0.006 | −0.001 | 0.008 | 0.004 | −0.021 | 0.009 | 0.015 |

Each column of the stiffness is the difference between two such stresses over 0.012. So C₁₁ = (0.109 − (−0.119))/0.012 = 19.0 GPa. Making the matrix symmetric and giving it the relaxed structure's symmetry changes no entry by more than 0.1 GPa.

| C (GPa) | xx | yy | zz | yz | xz | xy |
| --- | --- | --- | --- | --- | --- | --- |
| xx | 19.0 | 6.6 | 7.6 | −1.6 | −0.3 | 1.2 |
| yy | 6.6 | 27.2 | 7.0 | 1.0 | −0.9 | −1.0 |
| zz | 7.6 | 7.0 | 24.4 | −2.4 | −2.3 | 0.1 |
| yz | −1.6 | 1.0 | −2.4 | 5.6 | 2.0 | −1.4 |
| xz | −0.3 | −0.9 | −2.3 | 2.0 | 5.7 | −0.6 |
| xy | 1.2 | −1.0 | 0.1 | −1.4 | −0.6 | 3.5 |

Its least eigenvalue is 2.7 GPa, so it resists every strain. Its inverse is the compliance S, and one over the sum of S's upper left nine entries is the static bulk modulus under even pressure, 12.0 GPa.

#### Grüneisen parameters

The force constants were calculated again in each of the twelve strained cells. A mode with eigenvector e and angular frequency ω then has γᵢ = −⟨e|∂D/∂εᵢ|e⟩/(2ω²) = −∂ln ω/∂εᵢ, where D is the dynamical matrix, and its volume parameter is the mean of γ along x, y and z. The optical modes at Γ are these. Modes within 0.005 THz share their mean. No separate long-range electric term is added to the phonons, so the splitting of longitudinal from transverse optical modes is missing at Γ and rough near it.

| Mode | THz | Mostly | γ xx | γ yy | γ zz | γ volume |
| --- | --- | --- | --- | --- | --- | --- |
| 4 | 0.51 | Cl 50% | 3.47 | 4.09 | 2.99 | 3.52 |
| 5 | 0.54 | Cl 58% | −0.69 | 2.73 | 0.98 | 1.01 |
| 6 | 0.59 | Cl 54% | 1.65 | 4.03 | 1.98 | 2.55 |
| 7 | 0.62 | Cl 57% | 2.97 | 4.15 | 1.71 | 2.95 |
| 8 | 0.86 | Cl 88% | −1.42 | 3.97 | 4.27 | 2.27 |
| 9 | 0.91 | Cl 84% | 3.18 | 4.48 | 3.20 | 3.62 |
| 10 | 0.94 | Cl 85% | 2.89 | 4.65 | 2.79 | 3.44 |
| 11 | 0.98 | Cl 74% | 1.63 | 2.07 | 3.85 | 2.52 |
| 12 | 1.00 | Cl 60% | 1.56 | 2.51 | 2.33 | 2.13 |
| 13 | 1.09 | Cl 66% | 2.43 | 2.51 | 3.41 | 2.78 |
| 14 | 1.13 | Cl 81% | 1.80 | 2.46 | 3.18 | 2.48 |
| 15 | 1.17 | Cl 75% | 1.90 | 3.46 | 2.59 | 2.65 |
| 16 | 1.20 | Cl 62% | 1.66 | 2.77 | 3.75 | 2.72 |
| 17 | 1.25 | Cl 70% | 0.36 | 2.76 | 2.84 | 1.99 |
| 18 | 1.32 | Cl 71% | 1.66 | 3.70 | 2.09 | 2.48 |
| 19 | 1.34 | Cl 65% | 0.90 | 1.99 | 1.58 | 1.49 |
| 20 | 1.39 | Cl 65% | 1.28 | 2.81 | 2.97 | 2.35 |
| 21 | 1.47 | Cl 69% | 1.92 | 1.19 | 3.89 | 2.34 |
| 22 | 1.53 | Cl 76% | 2.53 | 2.65 | 3.58 | 2.92 |
| 23 | 1.55 | Cl 74% | 2.18 | 0.86 | 3.31 | 2.12 |
| 24 | 1.66 | Cl 69% | 1.81 | 2.60 | 1.88 | 2.10 |
| 25 | 1.80 | Cl 69% | 1.59 | 2.10 | 2.05 | 1.92 |
| 26 | 1.84 | Cl 75% | 4.16 | 2.29 | 1.91 | 2.79 |
| 27 | 1.87 | Cl 61% | 1.57 | 2.15 | 2.19 | 1.97 |
| 28 | 1.94 | Cl 59% | 1.11 | 1.88 | 2.18 | 1.72 |
| 29 | 1.97 | Cl 65% | 1.70 | 2.17 | 2.06 | 1.98 |
| 30 | 1.99 | Cl 60% | 1.19 | 2.08 | 1.48 | 1.58 |
| 31 | 2.03 | Cl 71% | 1.86 | 1.99 | 1.41 | 1.76 |
| 32 | 2.09 | Cl 66% | 0.69 | 1.82 | 1.52 | 1.34 |
| 33 | 2.23 | Cl 66% | 1.32 | 1.96 | 1.17 | 1.48 |
| 34 | 2.32 | Cl 64% | 1.41 | 2.16 | 1.16 | 1.58 |
| 35 | 2.39 | Cl 61% | 1.11 | 2.41 | 1.07 | 1.53 |
| 36 | 2.46 | Cl 66% | 1.56 | 2.04 | 1.02 | 1.54 |
| 37 | 2.53 | Cl 63% | 1.24 | 1.75 | 1.02 | 1.34 |
| 38 | 2.58 | Cl 56% | 1.14 | 0.58 | 0.80 | 0.84 |
| 39 | 2.65 | Cl 59% | 0.91 | 0.68 | 0.56 | 0.72 |
| 40 | 2.68 | Cl 60% | 1.40 | 0.87 | 0.64 | 0.97 |
| 41 | 2.71 | Cl 58% | 0.90 | 1.52 | 0.59 | 1.01 |
| 42 | 2.75 | Cl 60% | 1.12 | 0.71 | 1.01 | 0.94 |
| 43 | 2.85 | Cl 65% | 0.69 | 1.62 | 0.66 | 0.99 |
| 44 | 2.86 | Cl 55% | 0.20 | 1.67 | −0.15 | 0.57 |
| 45 | 2.86 | Cl 59% | 0.20 | 1.67 | −0.15 | 0.57 |
| 46 | 2.92 | Cl 63% | 1.02 | 0.90 | 0.42 | 0.78 |
| 47 | 2.95 | Cl 61% | 0.70 | 1.49 | 0.31 | 0.83 |
| 48 | 2.98 | Cl 63% | 1.15 | 0.98 | 0.68 | 0.94 |
| 49 | 3.02 | Cl 59% | 0.41 | 1.91 | 0.03 | 0.78 |
| 50 | 3.09 | Cl 60% | 0.30 | 1.37 | 0.16 | 0.61 |
| 51 | 3.10 | Pd 56% | 0.30 | 0.51 | 0.23 | 0.35 |
| 52 | 3.18 | Cl 58% | 0.29 | 1.40 | 0.05 | 0.58 |
| 53 | 3.28 | Cl 61% | 0.21 | 1.56 | −0.01 | 0.59 |
| 54 | 3.30 | Cl 62% | 0.44 | 1.23 | 0.68 | 0.78 |
| 55 | 3.42 | Cl 67% | 0.43 | 0.70 | 0.45 | 0.52 |
| 56 | 3.51 | Cl 82% | 0.33 | 1.55 | 0.44 | 0.77 |
| 57 | 3.53 | Cl 71% | 0.61 | 1.25 | 0.55 | 0.80 |
| 58 | 3.56 | Cl 78% | 0.18 | 1.76 | 0.41 | 0.78 |
| 59 | 3.63 | Cl 57% | 0.27 | 0.99 | 0.18 | 0.48 |
| 60 | 3.65 | Cl 66% | 0.30 | 1.22 | 0.27 | 0.60 |
| 61 | 3.70 | Cl 53% | 0.17 | 0.88 | 0.24 | 0.43 |
| 62 | 3.72 | Cl 67% | 0.03 | 1.76 | −0.01 | 0.60 |
| 63 | 3.90 | Cl 78% | 0.27 | 0.63 | 0.34 | 0.41 |
| 64 | 3.95 | Cl 81% | 0.29 | 0.27 | 0.40 | 0.32 |
| 65 | 4.00 | Cl 60% | 0.09 | 0.83 | 0.06 | 0.33 |
| 66 | 4.05 | Cl 78% | 0.23 | 0.28 | 0.38 | 0.30 |
| 67 | 4.15 | Cl 75% | 0.35 | 0.67 | 0.56 | 0.53 |
| 68 | 4.19 | Cl 78% | 0.43 | 0.71 | 0.33 | 0.49 |
| 69 | 4.20 | Cl 85% | 0.44 | 0.73 | 0.80 | 0.65 |
| 70 | 4.28 | Cl 77% | 0.37 | 0.38 | 0.40 | 0.38 |
| 71 | 4.33 | Cl 77% | 0.37 | 0.47 | 0.74 | 0.53 |
| 72 | 4.35 | Cl 78% | 0.44 | 0.37 | 1.17 | 0.66 |
| 73 | 4.43 | Cl 86% | 0.40 | 0.52 | 0.59 | 0.50 |
| 74 | 4.47 | Cl 75% | 0.32 | 0.50 | 0.71 | 0.51 |
| 75 | 4.52 | Cl 78% | 0.56 | 0.42 | 0.35 | 0.44 |
| 76 | 4.52 | Cl 87% | 0.43 | 0.58 | 0.53 | 0.52 |
| 77 | 4.65 | Cl 74% | 0.43 | 0.37 | 0.14 | 0.31 |
| 78 | 4.75 | Cl 66% | 0.30 | 0.42 | 0.20 | 0.30 |
| 79 | 4.83 | Cl 62% | 0.46 | 0.22 | 0.13 | 0.27 |
| 80 | 4.86 | Cl 61% | 0.23 | 0.24 | 0.22 | 0.23 |
| 81 | 4.92 | Cl 58% | 0.47 | 0.39 | 0.35 | 0.40 |
| 82 | 4.95 | Cl 60% | 0.29 | 0.34 | 0.02 | 0.22 |
| 83 | 4.98 | Cl 70% | 0.25 | 0.22 | 0.13 | 0.20 |
| 84 | 5.00 | Cl 74% | 0.28 | 0.25 | −0.03 | 0.17 |
| 85 | 5.01 | Cl 68% | 0.06 | 0.32 | 0.31 | 0.23 |
| 86 | 5.03 | Cl 68% | 0.32 | 0.26 | 0.25 | 0.27 |
| 87 | 5.08 | Cl 72% | 0.22 | 0.13 | 0.43 | 0.26 |
| 88 | 5.11 | Cl 72% | 0.30 | 0.22 | 0.17 | 0.23 |
| 89 | 5.14 | Cl 71% | 0.20 | 0.38 | 0.47 | 0.35 |
| 90 | 5.18 | Cl 74% | 0.41 | 0.33 | 0.48 | 0.41 |
| 91 | 5.23 | Cl 80% | 0.26 | 0.33 | −0.07 | 0.17 |
| 92 | 5.31 | Cl 78% | 0.19 | 0.21 | 0.06 | 0.15 |
| 93 | 5.41 | Cl 64% | 0.19 | 0.25 | 0.04 | 0.16 |
| 94 | 5.59 | Cl 78% | 0.15 | 0.07 | 0.41 | 0.21 |
| 95 | 5.61 | Cl 80% | 0.19 | 0.09 | 0.48 | 0.25 |
| 96 | 5.85 | Cl 85% | 0.12 | 0.27 | 0.58 | 0.32 |
| 97 | 6.95 | Cl 72% | 0.09 | 0.01 | 0.08 | 0.06 |
| 98 | 6.97 | Cl 73% | 0.10 | 0.05 | 0.09 | 0.08 |
| 99 | 7.06 | Cl 71% | 0.10 | 0.11 | 0.09 | 0.10 |
| 100 | 7.07 | Cl 72% | 0.09 | 0.08 | 0.15 | 0.10 |
| 101 | 7.10 | Cl 72% | 0.06 | 0.21 | 0.10 | 0.13 |
| 102 | 7.30 | Cl 72% | 0.00 | 0.45 | 0.05 | 0.17 |
| 103 | 7.48 | Cl 97% | 0.22 | 0.14 | 1.18 | 0.51 |
| 104 | 7.89 | Cl 88% | 0.30 | 0.10 | 0.79 | 0.40 |
| 105 | 8.02 | Cl 89% | 0.19 | 0.24 | 0.84 | 0.42 |
| 106 | 8.15 | Cl 91% | 0.14 | 0.20 | 0.35 | 0.23 |
| 107 | 8.35 | Cl 94% | 0.04 | 0.18 | 0.27 | 0.16 |
| 108 | 8.41 | Cl 84% | 0.39 | 0.24 | 0.27 | 0.30 |
| 109 | 8.43 | Cl 92% | 0.20 | 0.17 | 0.27 | 0.21 |
| 110 | 8.47 | Cl 86% | 0.11 | 0.27 | 0.26 | 0.21 |
| 111 | 8.48 | Cl 84% | 0.42 | 0.24 | 0.30 | 0.32 |
| 112 | 8.66 | Cl 83% | 0.26 | 0.06 | 0.49 | 0.27 |
| 113 | 8.78 | Cl 81% | 0.45 | 0.04 | 0.29 | 0.26 |
| 114 | 8.82 | Cl 85% | 0.24 | 0.03 | 0.34 | 0.20 |
| 115 | 8.91 | Cl 84% | 0.38 | 0.17 | 0.33 | 0.30 |
| 116 | 8.96 | Cl 90% | 0.15 | 0.14 | 0.19 | 0.16 |
| 117 | 9.00 | Cl 88% | 0.26 | 0.14 | 0.21 | 0.20 |
| 118 | 9.06 | Cl 91% | 0.32 | 0.18 | 0.15 | 0.21 |
| 119 | 9.09 | Cl 90% | 0.32 | 0.03 | 0.06 | 0.14 |
| 120 | 9.17 | Cl 88% | 0.32 | 0.16 | 0.14 | 0.20 |
| 121 | 9.41 | Cl 91% | 0.36 | 0.37 | 0.20 | 0.31 |
| 122 | 9.50 | Cl 84% | 0.19 | −0.04 | 0.04 | 0.06 |
| 123 | 9.53 | Cl 90% | 0.27 | 0.26 | −0.02 | 0.17 |
| 124 | 9.65 | Cl 91% | 0.01 | 0.00 | 0.03 | 0.01 |
| 125 | 9.69 | Cl 89% | 0.11 | −0.03 | 0.02 | 0.03 |
| 126 | 9.76 | Cl 69% | 0.23 | 0.22 | 0.26 | 0.23 |
| 127 | 9.86 | Cl 40% | 0.26 | 0.07 | 0.21 | 0.18 |
| 128 | 9.87 | Cl 55% | 0.31 | 0.14 | 0.12 | 0.19 |
| 129 | 9.91 | Cl 49% | 0.32 | 0.17 | 0.15 | 0.21 |
| 130 | 9.95 | S 40% | 0.38 | 0.03 | 0.18 | 0.20 |
| 131 | 9.99 | Cl 44% | 0.35 | 0.12 | 0.20 | 0.22 |
| 132 | 10.01 | S 44% | 0.46 | 0.16 | 0.16 | 0.26 |
| 133 | 10.05 | Cl 47% | 0.27 | 0.09 | 0.09 | 0.15 |
| 134 | 10.13 | Cl 51% | 0.26 | 0.40 | 0.01 | 0.22 |
| 135 | 10.15 | Cl 57% | 0.16 | 0.32 | −0.05 | 0.14 |
| 136 | 10.20 | Cl 57% | 0.17 | 0.36 | 0.00 | 0.18 |
| 137 | 10.22 | Cl 61% | 0.16 | 0.34 | 0.00 | 0.17 |
| 138 | 10.23 | Cl 69% | 0.01 | 0.05 | −0.09 | −0.01 |
| 139 | 10.26 | Cl 64% | −0.03 | 0.04 | −0.04 | −0.01 |
| 140 | 10.30 | Cl 69% | 0.09 | 0.05 | 0.07 | 0.07 |
| 141 | 10.45 | Cl 61% | 0.17 | 0.14 | −0.05 | 0.09 |
| 142 | 10.51 | Cl 58% | 0.25 | 0.13 | −0.04 | 0.11 |
| 143 | 10.53 | Cl 59% | 0.24 | 0.14 | −0.04 | 0.11 |
| 144 | 10.65 | Cl 65% | 0.18 | 0.68 | 0.13 | 0.33 |
| 145 | 11.17 | Cl 47% | 0.11 | 0.00 | 0.23 | 0.12 |
| 146 | 11.21 | Cl 45% | 0.12 | 0.00 | 0.26 | 0.13 |
| 147 | 11.27 | Cl 45% | 0.24 | −0.05 | 0.46 | 0.22 |
| 148 | 11.29 | Cl 44% | 0.21 | −0.02 | 0.40 | 0.20 |
| 149 | 11.39 | Cl 47% | 0.16 | −0.03 | 0.49 | 0.20 |
| 150 | 11.46 | Cl 51% | 0.10 | 0.02 | 0.47 | 0.20 |
| 151 | 14.82 | S 55% | 0.07 | 0.09 | 0.02 | 0.06 |
| 152 | 15.01 | S 54% | 0.05 | 0.22 | −0.04 | 0.08 |
| 153 | 15.08 | S 53% | 0.01 | 0.24 | −0.03 | 0.07 |
| 154 | 15.15 | S 54% | −0.05 | 0.30 | 0.02 | 0.09 |
| 155 | 15.16 | S 53% | 0.00 | 0.24 | 0.01 | 0.09 |
| 156 | 15.26 | S 54% | −0.13 | 0.24 | 0.05 | 0.06 |
| 157 | 15.40 | S 58% | 0.08 | 0.01 | 0.09 | 0.06 |
| 158 | 15.47 | S 59% | 0.10 | 0.06 | 0.11 | 0.09 |
| 159 | 15.52 | S 58% | 0.11 | 0.05 | 0.12 | 0.09 |
| 160 | 15.65 | S 58% | 0.17 | 0.02 | 0.15 | 0.12 |
| 161 | 15.70 | S 58% | 0.13 | 0.05 | 0.05 | 0.08 |
| 162 | 15.81 | S 58% | 0.17 | 0.04 | 0.17 | 0.13 |

Over the whole mesh, with the branches numbered by frequency at each wave vector:

| Branch | Range (THz) | Mean γ | Its standard deviation | Heat capacity at 300 K (k) | Mostly |
| --- | --- | --- | --- | --- | --- |
| 1 | 0.10 to 0.68 | 3.05 | 0.53 | 0.994 | Cl 51% |
| 2 | 0.12 to 0.75 | 2.89 | 0.59 | 0.999 | Cl 57% |
| 3 | 0.19 to 0.78 | 2.98 | 0.58 | 0.999 | Cl 60% |
| 4 | 0.41 to 0.82 | 2.77 | 0.46 | 0.999 | Cl 62% |
| 5 | 0.44 to 0.86 | 2.75 | 0.53 | 0.999 | Cl 66% |
| 6 | 0.59 to 0.91 | 2.83 | 0.44 | 0.999 | Cl 68% |
| 7 | 0.66 to 0.94 | 2.81 | 0.45 | 0.998 | Cl 70% |
| 8 | 0.81 to 0.99 | 2.78 | 0.41 | 0.998 | Cl 71% |
| 9 | 0.86 to 1.01 | 2.82 | 0.36 | 0.998 | Cl 69% |
| 10 | 0.91 to 1.05 | 2.99 | 0.30 | 0.998 | Cl 70% |
| 11 | 0.96 to 1.11 | 2.95 | 0.31 | 0.998 | Cl 67% |
| 12 | 1.00 to 1.15 | 2.81 | 0.23 | 0.998 | Cl 68% |
| 13 | 1.04 to 1.18 | 2.76 | 0.27 | 0.997 | Cl 66% |
| 14 | 1.10 to 1.24 | 2.60 | 0.26 | 0.997 | Cl 68% |
| 15 | 1.14 to 1.28 | 2.64 | 0.28 | 0.997 | Cl 69% |
| 16 | 1.18 to 1.31 | 2.57 | 0.30 | 0.997 | Cl 70% |
| 17 | 1.24 to 1.35 | 2.49 | 0.34 | 0.996 | Cl 70% |
| 18 | 1.30 to 1.38 | 2.57 | 0.33 | 0.996 | Cl 68% |
| 19 | 1.34 to 1.44 | 2.56 | 0.27 | 0.996 | Cl 67% |
| 20 | 1.39 to 1.48 | 2.45 | 0.30 | 0.996 | Cl 68% |
| 21 | 1.45 to 1.53 | 2.45 | 0.27 | 0.995 | Cl 66% |
| 22 | 1.49 to 1.57 | 2.24 | 0.22 | 0.995 | Cl 67% |
| 23 | 1.54 to 1.63 | 2.08 | 0.21 | 0.995 | Cl 66% |
| 24 | 1.60 to 1.68 | 1.99 | 0.25 | 0.994 | Cl 65% |
| 25 | 1.67 to 1.80 | 1.78 | 0.34 | 0.994 | Cl 67% |
| 26 | 1.72 to 1.84 | 1.77 | 0.32 | 0.993 | Cl 66% |
| 27 | 1.79 to 1.90 | 1.79 | 0.33 | 0.993 | Cl 65% |
| 28 | 1.86 to 1.95 | 1.83 | 0.20 | 0.992 | Cl 64% |
| 29 | 1.91 to 1.99 | 1.82 | 0.20 | 0.992 | Cl 64% |
| 30 | 1.95 to 2.03 | 1.70 | 0.34 | 0.992 | Cl 64% |
| 31 | 2.00 to 2.07 | 1.38 | 0.35 | 0.991 | Cl 63% |
| 32 | 2.04 to 2.17 | 1.56 | 0.19 | 0.991 | Cl 64% |
| 33 | 2.13 to 2.25 | 1.39 | 0.15 | 0.990 | Cl 62% |
| 34 | 2.20 to 2.33 | 1.56 | 0.16 | 0.989 | Cl 61% |
| 35 | 2.30 to 2.41 | 1.60 | 0.19 | 0.988 | Cl 61% |
| 36 | 2.35 to 2.50 | 1.32 | 0.18 | 0.988 | Cl 61% |
| 37 | 2.41 to 2.53 | 1.44 | 0.18 | 0.987 | Cl 64% |
| 38 | 2.47 to 2.62 | 1.11 | 0.18 | 0.986 | Cl 61% |
| 39 | 2.54 to 2.67 | 1.07 | 0.15 | 0.986 | Cl 64% |
| 40 | 2.58 to 2.72 | 0.88 | 0.15 | 0.985 | Cl 62% |
| 41 | 2.67 to 2.76 | 1.01 | 0.13 | 0.984 | Cl 63% |
| 42 | 2.70 to 2.80 | 0.97 | 0.13 | 0.984 | Cl 59% |
| 43 | 2.76 to 2.86 | 0.91 | 0.19 | 0.983 | Cl 66% |
| 44 | 2.83 to 2.88 | 0.72 | 0.14 | 0.983 | Cl 63% |
| 45 | 2.86 to 2.91 | 0.78 | 0.15 | 0.983 | Cl 64% |
| 46 | 2.88 to 2.93 | 0.81 | 0.18 | 0.982 | Cl 62% |
| 47 | 2.92 to 2.97 | 0.84 | 0.09 | 0.982 | Cl 63% |
| 48 | 2.96 to 3.02 | 0.77 | 0.10 | 0.981 | Cl 57% |
| 49 | 3.02 to 3.08 | 0.69 | 0.11 | 0.980 | Cl 56% |
| 50 | 3.07 to 3.13 | 0.50 | 0.07 | 0.980 | Cl 52% |
| 51 | 3.10 to 3.19 | 0.54 | 0.11 | 0.979 | Cl 53% |
| 52 | 3.17 to 3.25 | 0.56 | 0.10 | 0.978 | Cl 53% |
| 53 | 3.23 to 3.31 | 0.58 | 0.09 | 0.977 | Cl 57% |
| 54 | 3.27 to 3.33 | 0.63 | 0.09 | 0.977 | Cl 56% |
| 55 | 3.39 to 3.46 | 0.52 | 0.12 | 0.975 | Cl 65% |
| 56 | 3.44 to 3.51 | 0.61 | 0.15 | 0.975 | Cl 65% |
| 57 | 3.50 to 3.55 | 0.76 | 0.08 | 0.974 | Cl 71% |
| 58 | 3.52 to 3.62 | 0.65 | 0.15 | 0.973 | Cl 64% |
| 59 | 3.58 to 3.70 | 0.72 | 0.13 | 0.972 | Cl 76% |
| 60 | 3.63 to 3.72 | 0.78 | 0.12 | 0.972 | Cl 76% |
| 61 | 3.67 to 3.78 | 0.65 | 0.09 | 0.971 | Cl 74% |
| 62 | 3.73 to 3.88 | 0.53 | 0.13 | 0.970 | Cl 67% |
| 63 | 3.87 to 3.94 | 0.41 | 0.04 | 0.968 | Cl 74% |
| 64 | 3.93 to 3.99 | 0.42 | 0.07 | 0.967 | Cl 75% |
| 65 | 3.99 to 4.03 | 0.38 | 0.05 | 0.966 | Cl 69% |
| 66 | 4.05 to 4.12 | 0.41 | 0.06 | 0.965 | Cl 76% |
| 67 | 4.12 to 4.19 | 0.54 | 0.05 | 0.964 | Cl 80% |
| 68 | 4.15 to 4.22 | 0.50 | 0.07 | 0.963 | Cl 81% |
| 69 | 4.20 to 4.26 | 0.46 | 0.06 | 0.963 | Cl 82% |
| 70 | 4.24 to 4.30 | 0.46 | 0.05 | 0.962 | Cl 80% |
| 71 | 4.29 to 4.36 | 0.54 | 0.06 | 0.961 | Cl 81% |
| 72 | 4.34 to 4.40 | 0.54 | 0.05 | 0.960 | Cl 82% |
| 73 | 4.37 to 4.45 | 0.53 | 0.07 | 0.960 | Cl 80% |
| 74 | 4.43 to 4.50 | 0.55 | 0.08 | 0.959 | Cl 77% |
| 75 | 4.47 to 4.55 | 0.51 | 0.09 | 0.958 | Cl 78% |
| 76 | 4.52 to 4.57 | 0.46 | 0.06 | 0.957 | Cl 80% |
| 77 | 4.57 to 4.65 | 0.32 | 0.03 | 0.956 | Cl 72% |
| 78 | 4.70 to 4.76 | 0.25 | 0.03 | 0.953 | Cl 66% |
| 79 | 4.76 to 4.84 | 0.27 | 0.04 | 0.952 | Cl 60% |
| 80 | 4.81 to 4.88 | 0.25 | 0.04 | 0.951 | Cl 64% |
| 81 | 4.83 to 4.93 | 0.26 | 0.06 | 0.951 | Cl 64% |
| 82 | 4.87 to 4.96 | 0.24 | 0.03 | 0.950 | Cl 65% |
| 83 | 4.93 to 4.98 | 0.24 | 0.04 | 0.949 | Cl 65% |
| 84 | 4.96 to 5.04 | 0.23 | 0.04 | 0.949 | Cl 63% |
| 85 | 4.98 to 5.05 | 0.23 | 0.04 | 0.948 | Cl 65% |
| 86 | 5.03 to 5.07 | 0.27 | 0.02 | 0.947 | Cl 69% |
| 87 | 5.08 to 5.10 | 0.25 | 0.02 | 0.946 | Cl 71% |
| 88 | 5.11 to 5.14 | 0.24 | 0.02 | 0.946 | Cl 72% |
| 89 | 5.13 to 5.16 | 0.29 | 0.04 | 0.945 | Cl 72% |
| 90 | 5.17 to 5.22 | 0.43 | 0.03 | 0.944 | Cl 77% |
| 91 | 5.23 to 5.24 | 0.21 | 0.04 | 0.944 | Cl 78% |
| 92 | 5.30 to 5.33 | 0.13 | 0.02 | 0.942 | Cl 78% |
| 93 | 5.38 to 5.42 | 0.20 | 0.02 | 0.940 | Cl 66% |
| 94 | 5.53 to 5.62 | 0.22 | 0.01 | 0.936 | Cl 76% |
| 95 | 5.61 to 5.70 | 0.26 | 0.01 | 0.934 | Cl 80% |
| 96 | 5.84 to 5.88 | 0.33 | 0.01 | 0.930 | Cl 84% |
| 97 | 6.93 to 6.97 | 0.05 | 0.01 | 0.903 | Cl 72% |
| 98 | 6.97 to 7.00 | 0.10 | 0.01 | 0.902 | Cl 72% |
| 99 | 7.03 to 7.06 | 0.09 | 0.01 | 0.901 | Cl 72% |
| 100 | 7.06 to 7.10 | 0.13 | 0.01 | 0.900 | Cl 72% |
| 101 | 7.07 to 7.12 | 0.14 | 0.01 | 0.899 | Cl 72% |
| 102 | 7.29 to 7.31 | 0.18 | 0.00 | 0.894 | Cl 73% |
| 103 | 7.49 to 7.60 | 0.49 | 0.01 | 0.887 | Cl 96% |
| 104 | 7.67 to 7.90 | 0.44 | 0.03 | 0.880 | Cl 91% |
| 105 | 8.02 to 8.11 | 0.33 | 0.05 | 0.872 | Cl 89% |
| 106 | 8.15 to 8.25 | 0.26 | 0.02 | 0.869 | Cl 88% |
| 107 | 8.34 to 8.36 | 0.16 | 0.00 | 0.864 | Cl 94% |
| 108 | 8.40 to 8.43 | 0.28 | 0.01 | 0.862 | Cl 85% |
| 109 | 8.43 to 8.46 | 0.18 | 0.01 | 0.861 | Cl 93% |
| 110 | 8.46 to 8.51 | 0.26 | 0.01 | 0.860 | Cl 84% |
| 111 | 8.48 to 8.53 | 0.27 | 0.02 | 0.859 | Cl 85% |
| 112 | 8.63 to 8.67 | 0.27 | 0.01 | 0.854 | Cl 85% |
| 113 | 8.77 to 8.80 | 0.24 | 0.01 | 0.851 | Cl 82% |
| 114 | 8.81 to 8.85 | 0.20 | 0.01 | 0.849 | Cl 84% |
| 115 | 8.89 to 8.92 | 0.27 | 0.01 | 0.847 | Cl 85% |
| 116 | 8.95 to 8.97 | 0.18 | 0.01 | 0.845 | Cl 88% |
| 117 | 8.99 to 9.03 | 0.18 | 0.01 | 0.843 | Cl 89% |
| 118 | 9.06 to 9.11 | 0.20 | 0.02 | 0.841 | Cl 89% |
| 119 | 9.08 to 9.12 | 0.15 | 0.01 | 0.841 | Cl 90% |
| 120 | 9.17 to 9.19 | 0.20 | 0.01 | 0.838 | Cl 88% |
| 121 | 9.39 to 9.43 | 0.29 | 0.01 | 0.831 | Cl 91% |
| 122 | 9.49 to 9.53 | 0.05 | 0.02 | 0.828 | Cl 85% |
| 123 | 9.53 to 9.57 | 0.17 | 0.02 | 0.826 | Cl 89% |
| 124 | 9.64 to 9.66 | 0.01 | 0.00 | 0.823 | Cl 90% |
| 125 | 9.67 to 9.71 | 0.07 | 0.03 | 0.822 | Cl 86% |
| 126 | 9.76 to 9.82 | 0.20 | 0.02 | 0.818 | Cl 68% |
| 127 | 9.82 to 9.86 | 0.19 | 0.01 | 0.817 | Cl 44% |
| 128 | 9.86 to 9.89 | 0.19 | 0.01 | 0.816 | Cl 53% |
| 129 | 9.90 to 9.94 | 0.21 | 0.01 | 0.814 | Cl 43% |
| 130 | 9.95 to 9.98 | 0.21 | 0.01 | 0.813 | Cl 47% |
| 131 | 9.98 to 10.01 | 0.22 | 0.01 | 0.812 | Cl 39% |
| 132 | 10.02 to 10.05 | 0.23 | 0.04 | 0.810 | S 40% |
| 133 | 10.04 to 10.06 | 0.22 | 0.04 | 0.810 | Cl 39% |
| 134 | 10.09 to 10.13 | 0.18 | 0.02 | 0.808 | Cl 48% |
| 135 | 10.13 to 10.16 | 0.14 | 0.03 | 0.807 | Cl 60% |
| 136 | 10.18 to 10.21 | 0.18 | 0.03 | 0.805 | Cl 60% |
| 137 | 10.21 to 10.25 | 0.08 | 0.07 | 0.804 | Cl 65% |
| 138 | 10.23 to 10.28 | 0.05 | 0.04 | 0.803 | Cl 68% |
| 139 | 10.25 to 10.32 | 0.08 | 0.04 | 0.802 | Cl 66% |
| 140 | 10.29 to 10.35 | 0.09 | 0.03 | 0.801 | Cl 66% |
| 141 | 10.44 to 10.48 | 0.09 | 0.01 | 0.796 | Cl 61% |
| 142 | 10.47 to 10.52 | 0.11 | 0.01 | 0.795 | Cl 60% |
| 143 | 10.50 to 10.58 | 0.12 | 0.01 | 0.794 | Cl 60% |
| 144 | 10.65 to 10.78 | 0.34 | 0.01 | 0.788 | Cl 66% |
| 145 | 11.17 to 11.19 | 0.11 | 0.01 | 0.771 | Cl 48% |
| 146 | 11.18 to 11.21 | 0.12 | 0.01 | 0.771 | Cl 46% |
| 147 | 11.26 to 11.28 | 0.19 | 0.00 | 0.768 | Cl 43% |
| 148 | 11.28 to 11.31 | 0.22 | 0.01 | 0.767 | Cl 46% |
| 149 | 11.36 to 11.39 | 0.21 | 0.00 | 0.764 | Cl 46% |
| 150 | 11.42 to 11.46 | 0.21 | 0.00 | 0.762 | Cl 49% |
| 151 | 14.82 to 14.86 | 0.06 | 0.00 | 0.638 | S 55% |
| 152 | 15.01 to 15.05 | 0.06 | 0.01 | 0.631 | S 54% |
| 153 | 15.07 to 15.14 | 0.08 | 0.00 | 0.628 | S 53% |
| 154 | 15.15 to 15.17 | 0.09 | 0.00 | 0.626 | S 53% |
| 155 | 15.16 to 15.20 | 0.08 | 0.00 | 0.626 | S 53% |
| 156 | 15.26 to 15.32 | 0.06 | 0.00 | 0.621 | S 54% |
| 157 | 15.36 to 15.45 | 0.07 | 0.01 | 0.618 | S 58% |
| 158 | 15.41 to 15.47 | 0.08 | 0.01 | 0.616 | S 58% |
| 159 | 15.50 to 15.57 | 0.10 | 0.00 | 0.612 | S 58% |
| 160 | 15.63 to 15.71 | 0.12 | 0.01 | 0.607 | S 58% |
| 161 | 15.67 to 15.76 | 0.10 | 0.01 | 0.606 | S 58% |
| 162 | 15.81 to 15.88 | 0.10 | 0.01 | 0.601 | S 59% |

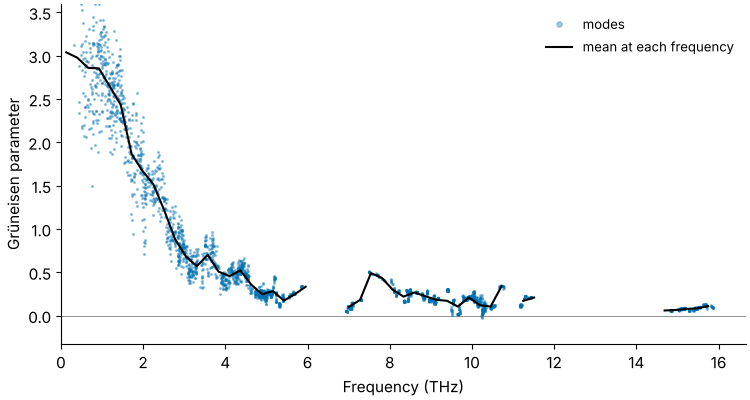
The volume Grüneisen parameters of 2,500 modes of S3 picked at random from the mesh, of which 9 lie outside the plot. A positive one softens as the crystal swells. Modes with a negative one hold 0.2% of the heat capacity at 300 K.

#### Expansion to first order

Warming at a fixed cell builds up a thermal pressure, positive in compression, whose slope with temperature is Σ c·γᵢ/V over the modes, where c is a mode's heat capacity. Letting the cell yield turns that into α = S·Σ c·γ/V. At 300 K, Cv = 2.7030 k per atom and V = 24.485 Å³ per atom, so Cv/V = 1.5242 MPa/K.

| Direction | γ, weighted by heat capacity | Thermal pressure's slope (MPa/K) | α (10⁻⁶/K) |
| --- | --- | --- | --- |
| xx | 0.727 | 1.108 | 34.39 |
| yy | 1.004 | 1.530 | 39.65 |
| zz | 0.794 | 1.210 | 28.80 |
| yz | 0.008 | 0.013 | 20.23 |
| xz | −0.072 | −0.109 | −6.30 |
| xy | −0.006 | −0.009 | 4.22 |

The first three add up to a volume coefficient of 102.8×10⁻⁶/K, and the shears are engineering strains. The tensor's principal values are 21.6, 35.5, 45.7×10⁻⁶/K. Zero-point motion alone swells the static cell by 0.67% in volume. The heat capacity at constant pressure adds T·V·α·C·α, which is 0.0716 k per atom at 300 K.

| T (K) | γ = αBV/Cv | α along a (10⁻⁶/K) | along b | along c | α volume | Volume over the static one (%) | Cp (J/(K mol of atoms)) |
| --- | --- | --- | --- | --- | --- | --- | --- |
| 30 | 2.048 | 17.19 | 17.42 | 18.54 | 52.87 | 0.741 | 4.588 |
| 40 | 1.782 | 21.04 | 21.79 | 21.79 | 64.18 | 0.800 | 6.411 |
| 50 | 1.589 | 23.62 | 25.21 | 23.81 | 72.00 | 0.868 | 8.074 |
| 75 | 1.293 | 27.42 | 30.81 | 26.71 | 83.63 | 1.065 | 11.553 |
| 100 | 1.126 | 29.57 | 34.03 | 28.37 | 89.99 | 1.282 | 14.308 |
| 125 | 1.022 | 31.00 | 36.05 | 29.47 | 93.99 | 1.513 | 16.491 |
| 150 | 0.955 | 32.00 | 37.39 | 30.24 | 96.69 | 1.751 | 18.202 |
| 200 | 0.876 | 33.26 | 38.97 | 31.18 | 99.96 | 2.244 | 20.584 |
| 250 | 0.835 | 33.96 | 39.81 | 31.71 | 101.76 | 2.748 | 22.080 |
| 300 | 0.810 | 34.39 | 40.31 | 32.03 | 102.84 | 3.260 | 23.070 |
| 350 | 0.795 | 34.67 | 40.62 | 32.23 | 103.54 | 3.776 | 23.762 |
| 400 | 0.785 | 34.86 | 40.83 | 32.37 | 104.01 | 4.295 | 24.274 |
| 450 | 0.778 | 34.99 | 40.97 | 32.47 | 104.34 | 4.816 | 24.670 |
| 500 | 0.773 | 35.09 | 41.08 | 32.54 | 104.58 | 5.338 | 24.990 |

Under 30 K the mesh is too coarse for the few modes that count. By 600 K the strain from warming has passed 1.7% in the mean or 3% in one direction, and a theory of first order gives no value.

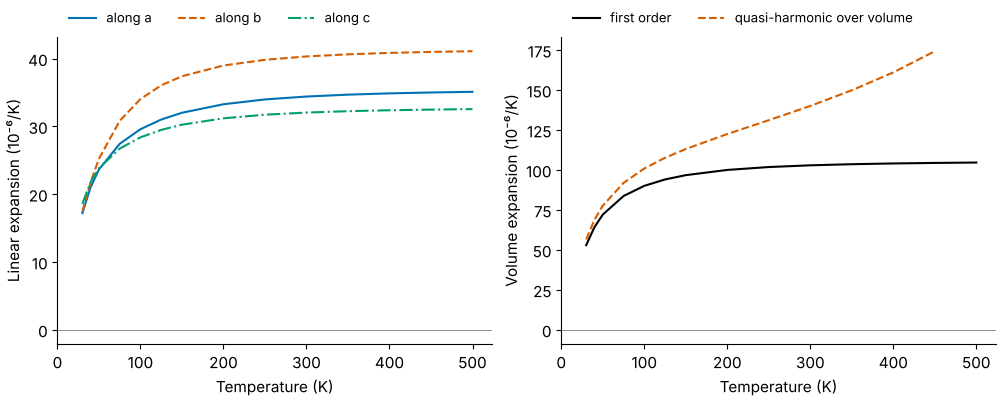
The coefficients of thermal expansion of S3, along the conventional cell's axes to first order (left) and of its volume (right). The first-order curves end before the strain from warming passes 1.7% in the mean or 3% in one direction. The quasi-harmonic curve ends where its least free energy leaves the volumes in the fit, or at 1,000 K.

#### The quasi-harmonic approximation over volume

At each of these volumes the cell's shape and the atoms were relaxed in the static potential, and the phonons were calculated again. Energies are in meV per atom, the static one being measured from the static minimum.

| Change (%) | Volume (Å³/atom) | Static energy | Static pressure (GPa) | Lowest mode (THz) | Mean (THz) | Phonons' free energy at 0 K | 300 K | 600 K | 900 K | In the fit |
| --- | --- | --- | --- | --- | --- | --- | --- | --- | --- | --- |
| −3.5 | 23.628 | 1.27 | 0.506 | 0.11 | 6.151 | 38.16 | −18.43 | −150.98 | −322.68 | yes |
| −2.0 | 23.996 | 0.39 | 0.267 | 0.11 | 6.113 | 37.92 | −19.48 | −153.01 | −325.71 | yes |
| −1.0 | 24.241 | 0.09 | 0.127 | 0.10 | 6.090 | 37.78 | −20.12 | −154.26 | −327.59 | yes |
| 0.0 | 24.485 | 0.00 | 0.000 | 0.10 | 6.070 | 37.66 | −20.71 | −155.42 | −329.31 | yes |
| 1.0 | 24.730 | 0.09 | −0.114 | 0.10 | 6.051 | 37.54 | −21.30 | −156.58 | −331.05 | yes |
| 2.0 | 24.975 | 0.34 | −0.216 | 0.09 | 6.033 | 37.42 | −21.87 | −157.69 | −332.70 | yes |
| 3.5 | 25.342 | 0.99 | −0.348 | 0.09 | 6.007 | 37.27 | −22.71 | −159.35 | −335.18 | yes |
| 5.0 | 25.710 | 1.92 | −0.456 | 0.08 | 5.984 | 37.12 | −23.56 | −161.02 | −337.68 | yes |
| 7.0 | 26.199 | 3.49 | −0.559 | 0.06 | 5.956 | 36.95 | −24.76 | −163.38 | −341.19 | yes |
| 9.5 | 26.812 | 3.62 | −0.444 | 0.06 | 6.010 | 37.28 | −22.44 | −158.76 | −334.29 | no |

Modes that are imaginary or under 0.1 THz are left out of the sums, and take their entropy with them. So the fit uses the longest run of volumes round the static one in which a real lowest mode keeps a third of its frequency, the share that is left out changes by under 0.05%, the cell relaxed, and the results lie on smooth curves.

The static energy is fitted by a third-order Birch–Murnaghan curve, which gives the calculated pressures within 0.01 GPa, and the phonons' free energy by a parabola, which misses it at 300 K by at most 0.055 meV per atom. Their sum F is least at the equilibrium volume. There B = V·∂²F/∂V², α = (∂s/∂V)/B with s the entropy, and Cp = Cv + T·V·B·α².

| T (K) | Volume (Å³/atom) | B (GPa) | α volume (10⁻⁶/K) | The same to first order | Cp (J/(K mol of atoms)) |
| --- | --- | --- | --- | --- | --- |
| 0 | 24.6516 | 11.7 | 0.0 | 0.0 | 0.000 |
| 50 | 24.7044 | 11.4 | 77.6 | 72.0 | 8.128 |
| 75 | 24.7577 | 11.1 | 91.8 | 83.6 | 11.607 |
| 100 | 24.8175 | 10.8 | 100.8 | 90.0 | 14.366 |
| 125 | 24.8824 | 10.6 | 107.5 | 94.0 | 16.556 |
| 150 | 24.9505 | 10.3 | 113.0 | 96.7 | 18.276 |
| 200 | 25.0984 | 9.7 | 122.4 | 100.0 | 20.686 |
| 250 | 25.2578 | 9.1 | 131.1 | 101.8 | 22.223 |
| 300 | 25.4294 | 8.5 | 140.0 | 102.8 | 23.271 |
| 350 | 25.6145 | 7.9 | 149.8 | 103.5 | 24.044 |
| 400 | 25.8137 | 7.3 | 161.0 | 104.0 | 24.662 |
| 450 | 26.0310 | 6.7 | 174.2 | 104.3 | 25.199 |

By 500 K the least free energy has left the volumes in the fit, and no value is given.

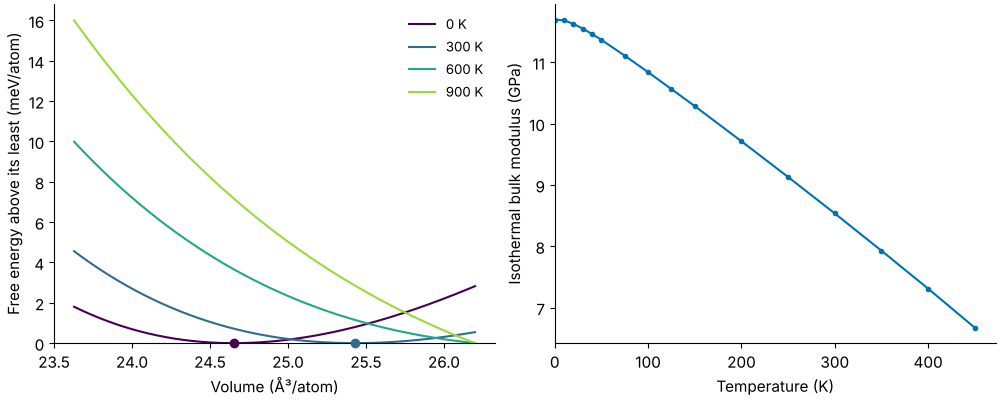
The fitted quasi-harmonic free energy of S3 against volume, each curve measured from its own lowest value, with a dot on each minimum that lies inside the range (left). The bulk modulus is the curvature at the minimum (right).

#### Error bars

The first-order calculation was repeated with a supercell of 756 atoms, a mesh of 8×6×2 and strains of ±1.0%. Its lowest mode is 0.17 THz. At 300 K the two runs give the following.

| Run | α along a (10⁻⁶/K) | along b | along c | α volume | γ = αBV/Cv | Static B (GPa) | Cp (J/(K mol of atoms)) | Entropy (J/(K mol of atoms)) |
| --- | --- | --- | --- | --- | --- | --- | --- | --- |
| Main | 34.39 | 40.31 | 32.03 | 102.84 | 0.81 | 12.01 | 23.07 | 34.33 |
| Repeated | 35.00 | 40.63 | 32.32 | 104.07 | 0.82 | 12.04 | 23.08 | 34.34 |

The fit over volume was repeated without an outer volume.

| Fit | B (GPa) | α volume (10⁻⁶/K) |
| --- | --- | --- |
| All volumes | 8.53 | 139.99 |
| Without the smallest | 8.05 | 149.60 |
| Without the largest | 9.35 | 122.08 |

| Value | Source | Arithmetic | Change |
| --- | --- | --- | --- |
| Volume expansion, first order (10⁻⁶/K) | supercell, mesh and strain | 104.07 − 102.84 | 1.23 |
| Volume expansion, first order (10⁻⁶/K) | the two theories | 139.99 − 102.84 | 37.15 |
| Volume expansion, quasi-harmonic over volume (10⁻⁶/K) | the two theories | 102.84 − 139.99 | −37.15 |
| Volume expansion, quasi-harmonic over volume (10⁻⁶/K) | the fit's range | 122.08 − 139.99 | −17.91 |
| Grüneisen parameter, αBV/Cv | supercell, mesh and strain | 0.82 − 0.81 | 0.01 |
| Grüneisen parameter, αBV/Cv | the two theories | 37.15 × 0.0079, which is BV/Cv in 10⁶ K | 0.29 |
| Cp (J/(K mol of atoms)) | supercell, mesh and strain | 23.08 − 23.07 | 0.01 |
| Cp (J/(K mol of atoms)) | the expansion's bar | 2 × 37.17/102.84 × 0.60, which is Cp − Cv | 0.43 |
| Vibrational entropy (J/(K mol of atoms)) | supercell, mesh and strain | 34.34 − 34.33 | 0.01 |
| Static bulk modulus (GPa) | supercell, mesh and strain | 12.04 − 12.01 | 0.03 |
| Bulk modulus, quasi-harmonic over volume (GPa) | the fit's range | 9.35 − 8.53 | 0.82 |

A value's bar is the root of the sum of the squares of its changes, and at least one in the last place that is printed.

### The polymorph's values

| At 300 K | Value | Error bar | The bar covers |
| --- | --- | --- | --- |
| Volume expansion, first order (10⁻⁶/K) | 102.8 | ±37.2 | supercell, mesh and strain; the two theories |
| Volume expansion, quasi-harmonic over volume (10⁻⁶/K) | 140.0 | ±41.2 | the two theories; the fit's range |
| Grüneisen parameter, αBV/Cv | 0.81 | ±0.29 | supercell, mesh and strain; the two theories |
| Cp (J/(K mol of atoms)) | 23.07 | ±0.43 | supercell, mesh and strain; the expansion's bar |
| Vibrational entropy (J/(K mol of atoms)) | 34.33 | ±0.01 | supercell, mesh and strain |
| Static bulk modulus (GPa) | 12.0 | ±0.1 | supercell, mesh and strain |
| Bulk modulus, quasi-harmonic over volume (GPa) | 8.5 | ±0.8 | the fit's range |
| Cp (J/(g K)) | 0.454 | ±0.008 | supercell, mesh and strain; the expansion's bar |
| Debye temperature of the hot limit, from the mean square frequency (K) | 456 | not calculated | nothing |

The linear expansion of S3 at 300 K, to first order and in 10⁻⁶/K, is:

| Run | Along a | Along b | Along c | Least principal value | Middle | Greatest |
| --- | --- | --- | --- | --- | --- | --- |
| Main | 34.4 | 40.3 | 32.0 | 21.6 | 35.5 | 45.7 |
| Repeated with other settings | 35.0 | 40.6 | 32.3 | 23.7 | 35.2 | 45.2 |

As a test, six supercells were drawn from the harmonic phonons' own distribution of displacements, with zero-point motion. This is the rms force that the harmonic constants miss in them, as a share of the whole, at the first of 100, 300 and 600 K where it passes 40%. The test's supercell is smaller than the phonons', and has harmonic constants of its own. A large share need not shift an element's mean frequency much.

| T (K) | All atoms of S3 | S | Cl | Pd |
| --- | --- | --- | --- | --- |
| 300 | 39% | 42% | 44% | 24% |
| 600 | 50% | 53% | 57% | 30% |

No bar covers anharmonicity beyond the quasi-harmonic level or the functional's error. In S3 50% of the rms force at 600 K isn't harmonic, so its values at that temperature and above are rough. For Cl in S3 44% of the rms force isn't harmonic at 300 K, so that element's motion is rough from there. No separate long-range electric term is added to the phonons, so the splitting of longitudinal from transverse optical modes is missing at Γ and rough near it. Values above room temperature assume that the phase survives.

The route over volume fits a parabola to the phonons' free energy and entropy. On the same volumes, other polynomials give:

| T (K) | Fit | Volume expansion (10⁻⁶/K) | Bulk modulus (GPa) |
| --- | --- | --- | --- |
| 300 | Parabola, as above | 140.0 | 8.5 |
| 300 | Cubic | 156.8 | 7.5 |
| 300 | Quartic | 158.5 | 7.5 |
| 400 | Parabola, as above | 161.0 | 7.3 |
| 400 | Cubic | 347.3 | 3.6 |
| 400 | Quartic | 301.5 | 4.2 |

So these quasi-harmonic values hang on the fit's order, which no bar covers. The higher orders also follow the noise more, so they don't replace the parabola's.

## Thermal conductivity of the lattice of polymorph S3

The phonons here are calculated in the learned interatomic potential that was used for the structure search.

Phonons carry heat in two ways. Each mode travels as a particle until it is scattered, which gives κ = Σ c·v·v·τ/V from its heat capacity c, group velocity v and lifetime τ. Where branches lie closer together than their widths, heat also passes between them like a wave. That second part, the coherence, comes from the terms of the Green–Kubo formula that join two different branches at one wave vector, each weighted by a Lorentzian of their difference in frequency with the sum of their widths. It is negligible in simple crystals, but its share grows with temperature, and it can dominate in large or soft cells. Both need the modes' widths, and so the cubic part of the energy.

### Polymorph S3

The structure (54 atoms in the primitive cell) is at rest in the potential, and its harmonic constants come from a supercell of 1836 atoms.

#### How anharmonic it is

Six supercells were drawn at each temperature from the harmonic phonons' own distribution of displacements, with zero-point motion and without modes under 0.3 THz. The measure is the rms of the force that the harmonic constants miss, over the rms of the whole force. The test's supercell is smaller than the phonons', and has harmonic constants of its own. Perturbation theory is taken here to be rough where that passes 0.4.

| T (K) | All atoms | S | Cl | Pd |
| --- | --- | --- | --- | --- |
| 100 | 0.208 | 0.226 | 0.226 | 0.149 |
| 300 | 0.392 | 0.420 | 0.441 | 0.236 |
| 600 | 0.500 | 0.533 | 0.566 | 0.305 |

#### Third-order force constants

Each atom of the primitive cell was moved by ±0.03 Å along each axis, together with each atom within 6.44 Å of it, in a supercell of 162 atoms. That took 86,256 supercells. From the force F on a third atom, Φ = −[F(+,+) − F(+,−) − F(−,+) + F(−,−)]/(4h²), where h is the step. The constants were kept for the 55,686 ordered sets of three atoms, the first in the primitive cell, that all lie within that range of one another. They should not depend on the order of the three, and averaging over the orders changed them by 0.74%. They should also sum to zero over any one atom, since moving the whole crystal costs nothing. The cut-off breaks that rule slightly, and restoring it changed them by 0.53%.

#### Widths

A mode decays into two others, or merges with one, at a rate given by the golden rule, and its width is that rate over 2π. The sum runs over a mesh of 126 wave vectors, of which 64 are distinct, with tetrahedra for the conservation of energy. Natural isotopes add a width that doesn't depend on temperature. Widths here are full widths in THz, and a lifetime is τ = 1/(2π × width). These are the optical modes at Γ. The rule fails for a mode that is wider than its frequency, and overstates the isotopes' width in a flat branch. No separate long-range electric term is added to the phonons, so the splitting of longitudinal from transverse optical modes is missing at Γ and rough near it.

| Mode | THz | Width at 100 K | 300 K | 600 K | From isotopes | Lifetime at 300 K (ps) |
| --- | --- | --- | --- | --- | --- | --- |
| 4 | 0.51 | 0.0115 | 0.0361 | 0.0725 | 0.0000 | 4.41 |
| 5 | 0.54 | 0.0145 | 0.0460 | 0.0925 | 0.0000 | 3.46 |
| 6 | 0.59 | 0.0144 | 0.0451 | 0.0907 | 0.0000 | 3.52 |
| 7 | 0.62 | 0.0118 | 0.0372 | 0.0748 | 0.0000 | 4.27 |
| 8 | 0.86 | 0.0315 | 0.0992 | 0.1994 | 0.0009 | 1.59 |
| 9 | 0.91 | 0.0278 | 0.0872 | 0.1751 | 0.0008 | 1.81 |
| 10 | 0.94 | 0.0298 | 0.0935 | 0.1878 | 0.0006 | 1.69 |
| 11 | 0.98 | 0.0185 | 0.0585 | 0.1175 | 0.0004 | 2.71 |
| 12 | 1.00 | 0.0253 | 0.0802 | 0.1613 | 0.0002 | 1.98 |
| 13 | 1.09 | 0.0223 | 0.0698 | 0.1404 | 0.0003 | 2.27 |
| 14 | 1.13 | 0.0276 | 0.0869 | 0.1748 | 0.0005 | 1.82 |
| 15 | 1.17 | 0.0214 | 0.0677 | 0.1362 | 0.0007 | 2.33 |
| 16 | 1.20 | 0.0197 | 0.0618 | 0.1242 | 0.0003 | 2.56 |
| 17 | 1.25 | 0.0205 | 0.0654 | 0.1318 | 0.0008 | 2.40 |
| 18 | 1.32 | 0.0361 | 0.1140 | 0.2292 | 0.0007 | 1.39 |
| 19 | 1.34 | 0.0251 | 0.0782 | 0.1572 | 0.0003 | 2.03 |
| 20 | 1.39 | 0.0428 | 0.1323 | 0.2655 | 0.0004 | 1.20 |
| 21 | 1.47 | 0.0318 | 0.0992 | 0.1993 | 0.0003 | 1.60 |
| 22 | 1.53 | 0.0342 | 0.1065 | 0.2139 | 0.0010 | 1.48 |
| 23 | 1.55 | 0.0340 | 0.1068 | 0.2147 | 0.0004 | 1.48 |
| 24 | 1.66 | 0.0438 | 0.1361 | 0.2733 | 0.0008 | 1.16 |
| 25 | 1.80 | 0.0453 | 0.1388 | 0.2784 | 0.0004 | 1.14 |
| 26 | 1.84 | 0.0746 | 0.2310 | 0.4636 | 0.0013 | 0.685 |
| 27 | 1.87 | 0.0506 | 0.1557 | 0.3124 | 0.0006 | 1.02 |
| 28 | 1.94 | 0.0470 | 0.1457 | 0.2924 | 0.0011 | 1.08 |
| 29 | 1.97 | 0.0643 | 0.1959 | 0.3925 | 0.0014 | 0.807 |
| 30 | 1.99 | 0.0542 | 0.1674 | 0.3360 | 0.0011 | 0.945 |
| 31 | 2.03 | 0.0522 | 0.1613 | 0.3237 | 0.0018 | 0.976 |
| 32 | 2.09 | 0.0483 | 0.1512 | 0.3039 | 0.0003 | 1.05 |
| 33 | 2.23 | 0.0579 | 0.1772 | 0.3553 | 0.0026 | 0.885 |
| 34 | 2.32 | 0.0517 | 0.1595 | 0.3200 | 0.0019 | 0.986 |
| 35 | 2.39 | 0.0669 | 0.2060 | 0.4133 | 0.0024 | 0.764 |
| 36 | 2.46 | 0.0566 | 0.1748 | 0.3509 | 0.0020 | 0.900 |
| 37 | 2.53 | 0.0462 | 0.1410 | 0.2827 | 0.0009 | 1.12 |
| 38 | 2.58 | 0.0369 | 0.1137 | 0.2283 | 0.0021 | 1.37 |
| 39 | 2.65 | 0.0359 | 0.1103 | 0.2212 | 0.0031 | 1.40 |
| 40 | 2.68 | 0.0437 | 0.1335 | 0.2677 | 0.0018 | 1.18 |
| 41 | 2.71 | 0.0399 | 0.1231 | 0.2470 | 0.0024 | 1.27 |
| 42 | 2.75 | 0.0382 | 0.1175 | 0.2358 | 0.0022 | 1.33 |
| 43 | 2.85 | 0.0459 | 0.1421 | 0.2852 | 0.0052 | 1.08 |
| 44 | 2.86 | 0.0373 | 0.1163 | 0.2336 | 0.0057 | 1.30 |
| 45 | 2.86 | 0.0387 | 0.1201 | 0.2413 | 0.0075 | 1.25 |
| 46 | 2.92 | 0.0461 | 0.1421 | 0.2853 | 0.0171 | 1.000 |
| 47 | 2.95 | 0.0417 | 0.1280 | 0.2570 | 0.0074 | 1.18 |
| 48 | 2.98 | 0.0600 | 0.1827 | 0.3664 | 0.0107 | 0.823 |
| 49 | 3.02 | 0.0526 | 0.1631 | 0.3280 | 0.0000 | 0.976 |
| 50 | 3.09 | 0.0406 | 0.1251 | 0.2512 | 0.0027 | 1.24 |
| 51 | 3.10 | 0.0326 | 0.1017 | 0.2046 | 0.0063 | 1.47 |
| 52 | 3.18 | 0.0477 | 0.1457 | 0.2922 | 0.0022 | 1.08 |
| 53 | 3.28 | 0.0715 | 0.2159 | 0.4324 | 0.0062 | 0.717 |
| 54 | 3.30 | 0.0642 | 0.1928 | 0.3858 | 0.0064 | 0.799 |
| 55 | 3.42 | 0.0444 | 0.1344 | 0.2693 | 0.0104 | 1.10 |
| 56 | 3.51 | 0.0541 | 0.1640 | 0.3286 | 0.0094 | 0.918 |
| 57 | 3.53 | 0.0446 | 0.1351 | 0.2708 | 0.0157 | 1.06 |
| 58 | 3.56 | 0.0629 | 0.1903 | 0.3816 | 0.0063 | 0.809 |
| 59 | 3.63 | 0.0318 | 0.0976 | 0.1959 | 0.0054 | 1.54 |
| 60 | 3.65 | 0.0527 | 0.1596 | 0.3199 | 0.0039 | 0.973 |
| 61 | 3.70 | 0.0374 | 0.1149 | 0.2308 | 0.0079 | 1.30 |
| 62 | 3.72 | 0.0606 | 0.1841 | 0.3689 | 0.0058 | 0.838 |
| 63 | 3.90 | 0.0446 | 0.1377 | 0.2767 | 0.0064 | 1.10 |
| 64 | 3.95 | 0.0322 | 0.1006 | 0.2028 | 0.0031 | 1.53 |
| 65 | 4.00 | 0.0469 | 0.1519 | 0.3076 | 0.0000 | 1.05 |
| 66 | 4.05 | 0.0382 | 0.1192 | 0.2399 | 0.0000 | 1.34 |
| 67 | 4.15 | 0.0440 | 0.1338 | 0.2685 | 0.0296 | 0.974 |
| 68 | 4.19 | 0.0405 | 0.1246 | 0.2507 | 0.0114 | 1.17 |
| 69 | 4.20 | 0.0444 | 0.1377 | 0.2768 | 0.0065 | 1.10 |
| 70 | 4.28 | 0.0376 | 0.1175 | 0.2369 | 0.0154 | 1.20 |
| 71 | 4.33 | 0.0384 | 0.1220 | 0.2469 | 0.0109 | 1.20 |
| 72 | 4.35 | 0.0364 | 0.1221 | 0.2497 | 0.0033 | 1.27 |
| 73 | 4.43 | 0.0420 | 0.1311 | 0.2641 | 0.0019 | 1.20 |
| 74 | 4.47 | 0.0312 | 0.0972 | 0.1958 | 0.0084 | 1.51 |
| 75 | 4.52 | 0.0397 | 0.1210 | 0.2430 | 0.0037 | 1.28 |
| 76 | 4.52 | 0.0355 | 0.1118 | 0.2259 | 0.0064 | 1.35 |
| 77 | 4.65 | 0.0316 | 0.0967 | 0.1945 | 0.0000 | 1.65 |
| 78 | 4.75 | 0.0351 | 0.1043 | 0.2089 | 0.0242 | 1.24 |
| 79 | 4.83 | 0.0277 | 0.0821 | 0.1643 | 0.0250 | 1.49 |
| 80 | 4.86 | 0.0275 | 0.0856 | 0.1727 | 0.0304 | 1.37 |
| 81 | 4.92 | 0.0419 | 0.1265 | 0.2540 | 0.0247 | 1.05 |
| 82 | 4.95 | 0.0402 | 0.1208 | 0.2427 | 0.0160 | 1.16 |
| 83 | 4.98 | 0.0269 | 0.0831 | 0.1677 | 0.0139 | 1.64 |
| 84 | 5.00 | 0.0361 | 0.1169 | 0.2372 | 0.0287 | 1.09 |
| 85 | 5.01 | 0.0429 | 0.1346 | 0.2741 | 0.0242 | 1.00 |
| 86 | 5.03 | 0.0354 | 0.1067 | 0.2151 | 0.0056 | 1.42 |
| 87 | 5.08 | 0.0320 | 0.1023 | 0.2081 | 0.0068 | 1.46 |
| 88 | 5.11 | 0.0259 | 0.0791 | 0.1592 | 0.0702 | 1.07 |
| 89 | 5.14 | 0.0387 | 0.1187 | 0.2390 | 0.0645 | 0.869 |
| 90 | 5.18 | 0.0350 | 0.1060 | 0.2131 | 0.0256 | 1.21 |
| 91 | 5.23 | 0.0317 | 0.1000 | 0.2022 | 0.2455 | 0.461 |
| 92 | 5.31 | 0.0272 | 0.0833 | 0.1676 | 0.1201 | 0.783 |
| 93 | 5.41 | 0.0290 | 0.0881 | 0.1770 | 0.0418 | 1.23 |
| 94 | 5.59 | 0.0333 | 0.1030 | 0.2075 | 0.0464 | 1.07 |
| 95 | 5.61 | 0.0343 | 0.1055 | 0.2123 | 0.0022 | 1.48 |
| 96 | 5.85 | 0.0422 | 0.1294 | 0.2603 | 0.1704 | 0.531 |
| 97 | 6.95 | 0.0247 | 0.0767 | 0.1549 | 0.1921 | 0.592 |
| 98 | 6.97 | 0.0247 | 0.0725 | 0.1453 | 0.0258 | 1.62 |
| 99 | 7.06 | 0.0209 | 0.0740 | 0.1521 | 0.1555 | 0.694 |
| 100 | 7.07 | 0.0225 | 0.0694 | 0.1403 | 0.0690 | 1.15 |
| 101 | 7.10 | 0.0214 | 0.0637 | 0.1280 | 0.1365 | 0.795 |
| 102 | 7.30 | 0.0315 | 0.0838 | 0.1657 | the rule fails | none |
| 103 | 7.48 | 0.0390 | 0.1187 | 0.2384 | 0.0000 | 1.34 |
| 104 | 7.89 | 0.0377 | 0.1118 | 0.2239 | 0.0074 | 1.33 |
| 105 | 8.02 | 0.0434 | 0.1261 | 0.2521 | 0.0016 | 1.25 |
| 106 | 8.15 | 0.0361 | 0.1009 | 0.2009 | 0.0024 | 1.54 |
| 107 | 8.35 | 0.0575 | 0.1531 | 0.3031 | the rule fails | none |
| 108 | 8.41 | 0.0485 | 0.1369 | 0.2727 | 0.2934 | 0.370 |
| 109 | 8.43 | 0.0487 | 0.1331 | 0.2642 | 0.0934 | 0.702 |
| 110 | 8.47 | 0.0430 | 0.1154 | 0.2285 | 0.2378 | 0.451 |
| 111 | 8.48 | 0.0380 | 0.1131 | 0.2265 | 0.0912 | 0.779 |
| 112 | 8.66 | 0.0338 | 0.0937 | 0.1861 | 0.1916 | 0.558 |
| 113 | 8.78 | 0.0280 | 0.0805 | 0.1607 | 0.2173 | 0.534 |
| 114 | 8.82 | 0.0371 | 0.1014 | 0.2012 | 0.2481 | 0.455 |
| 115 | 8.91 | 0.0344 | 0.0976 | 0.1944 | 0.3489 | 0.356 |
| 116 | 8.96 | 0.0302 | 0.0847 | 0.1685 | 0.3066 | 0.407 |
| 117 | 9.00 | 0.0341 | 0.0937 | 0.1858 | 0.0525 | 1.09 |
| 118 | 9.06 | 0.0327 | 0.0941 | 0.1877 | 0.0234 | 1.35 |
| 119 | 9.09 | 0.0320 | 0.0930 | 0.1857 | 0.3404 | 0.367 |
| 120 | 9.17 | 0.0357 | 0.1018 | 0.2029 | 0.1255 | 0.700 |
| 121 | 9.41 | 0.0386 | 0.1060 | 0.2101 | 0.3387 | 0.358 |
| 122 | 9.50 | 0.0434 | 0.1184 | 0.2347 | the rule fails | none |
| 123 | 9.53 | 0.0347 | 0.0978 | 0.1944 | 0.0000 | 1.63 |
| 124 | 9.65 | 0.0410 | 0.1188 | 0.2371 | the rule fails | none |
| 125 | 9.69 | 0.0355 | 0.0988 | 0.1961 | 0.3816 | 0.331 |
| 126 | 9.76 | 0.0403 | 0.1058 | 0.2086 | 0.0000 | 1.50 |
| 127 | 9.86 | 0.0314 | 0.0803 | 0.1580 | 0.0005 | 1.97 |
| 128 | 9.87 | 0.0349 | 0.0959 | 0.1907 | 0.0690 | 0.965 |
| 129 | 9.91 | 0.0357 | 0.0979 | 0.1945 | 0.1600 | 0.617 |
| 130 | 9.95 | 0.0320 | 0.0850 | 0.1682 | 0.0010 | 1.85 |
| 131 | 9.99 | 0.0381 | 0.1032 | 0.2053 | 0.1526 | 0.622 |
| 132 | 10.01 | 0.0470 | 0.1363 | 0.2746 | 0.0000 | 1.17 |
| 133 | 10.05 | 0.0256 | 0.0705 | 0.1404 | 0.1273 | 0.805 |
| 134 | 10.13 | 0.0319 | 0.0859 | 0.1709 | 0.0000 | 1.85 |
| 135 | 10.15 | 0.0360 | 0.0922 | 0.1816 | 0.2195 | 0.511 |
| 136 | 10.20 | 0.0349 | 0.0939 | 0.1862 | 0.0031 | 1.64 |
| 137 | 10.22 | 0.0368 | 0.0988 | 0.1958 | 0.0155 | 1.39 |
| 138 | 10.23 | 0.0292 | 0.0789 | 0.1563 | 0.2985 | 0.422 |
| 139 | 10.26 | 0.0315 | 0.0892 | 0.1777 | 0.2270 | 0.503 |
| 140 | 10.30 | 0.0245 | 0.0687 | 0.1369 | 0.1877 | 0.621 |
| 141 | 10.45 | 0.0232 | 0.0589 | 0.1155 | 0.3783 | 0.364 |
| 142 | 10.51 | 0.0269 | 0.0692 | 0.1362 | 0.1327 | 0.788 |
| 143 | 10.53 | 0.0296 | 0.0763 | 0.1500 | 0.0772 | 1.04 |
| 144 | 10.65 | 0.0362 | 0.0934 | 0.1835 | 0.2410 | 0.476 |
| 145 | 11.17 | 0.0288 | 0.0757 | 0.1498 | the rule fails | none |
| 146 | 11.21 | 0.0336 | 0.0913 | 0.1818 | 0.1374 | 0.696 |
| 147 | 11.27 | 0.0480 | 0.1273 | 0.2525 | 0.1974 | 0.490 |
| 148 | 11.29 | 0.0538 | 0.1418 | 0.2807 | 0.2010 | 0.464 |
| 149 | 11.39 | 0.0529 | 0.1389 | 0.2750 | 0.0000 | 1.15 |
| 150 | 11.46 | 0.0520 | 0.1262 | 0.2468 | 0.0000 | 1.26 |
| 151 | 14.82 | 0.0204 | 0.0431 | 0.0822 | the rule fails | none |
| 152 | 15.01 | 0.0574 | 0.1093 | 0.2040 | 0.0000 | 1.46 |
| 153 | 15.08 | 0.0336 | 0.0640 | 0.1194 | 0.6393 | 0.226 |
| 154 | 15.15 | 0.0260 | 0.0496 | 0.0927 | the rule fails | none |
| 155 | 15.16 | 0.0275 | 0.0530 | 0.0991 | the rule fails | none |
| 156 | 15.26 | 0.0061 | 0.0137 | 0.0263 | the rule fails | none |
| 157 | 15.40 | 0.0150 | 0.0292 | 0.0548 | 0.1892 | 0.728 |
| 158 | 15.47 | 0.0180 | 0.0349 | 0.0654 | 0.1063 | 1.13 |
| 159 | 15.52 | 0.0125 | 0.0242 | 0.0453 | 0.3160 | 0.468 |
| 160 | 15.65 | 0.0088 | 0.0172 | 0.0322 | 0.3359 | 0.451 |
| 161 | 15.70 | 0.0129 | 0.0249 | 0.0466 | 0.5240 | 0.290 |
| 162 | 15.81 | 0.0175 | 0.0359 | 0.0677 | 0.0000 | 4.44 |

Over the whole mesh at 300 K, with the branches numbered by frequency and the means weighted by heat capacity:

| Branch | Mean THz | Heat capacity (kJ/(m³ K)) | Mean speed (km/s) | Mean width (THz) | Particle conductivity (mW/(m K)) |
| --- | --- | --- | --- | --- | --- |
| 1 | 0.49 | 10.4 | 0.797 | 0.0332 | 21.6 |
| 2 | 0.56 | 10.4 | 0.808 | 0.0430 | 24.7 |
| 3 | 0.63 | 10.4 | 0.683 | 0.0503 | 13.2 |
| 4 | 0.69 | 10.4 | 0.638 | 0.0515 | 12.0 |
| 5 | 0.76 | 10.4 | 0.510 | 0.0573 | 6.1 |
| 6 | 0.80 | 10.4 | 0.457 | 0.0601 | 4.4 |
| 7 | 0.86 | 10.4 | 0.450 | 0.0633 | 4.2 |
| 8 | 0.91 | 10.4 | 0.296 | 0.0678 | 1.5 |
| 9 | 0.95 | 10.4 | 0.299 | 0.0703 | 1.1 |
| 10 | 0.99 | 10.4 | 0.283 | 0.0722 | 0.8 |
| 11 | 1.03 | 10.4 | 0.274 | 0.0731 | 0.8 |
| 12 | 1.07 | 10.4 | 0.269 | 0.0696 | 0.8 |
| 13 | 1.12 | 10.4 | 0.278 | 0.0715 | 0.8 |
| 14 | 1.17 | 10.4 | 0.283 | 0.0771 | 0.7 |
| 15 | 1.21 | 10.4 | 0.267 | 0.0792 | 0.7 |
| 16 | 1.25 | 10.4 | 0.247 | 0.0822 | 0.5 |
| 17 | 1.29 | 10.4 | 0.252 | 0.0856 | 0.5 |
| 18 | 1.34 | 10.4 | 0.220 | 0.0882 | 0.4 |
| 19 | 1.39 | 10.4 | 0.256 | 0.0947 | 0.5 |
| 20 | 1.44 | 10.4 | 0.254 | 0.1021 | 0.5 |
| 21 | 1.49 | 10.4 | 0.245 | 0.1065 | 0.4 |
| 22 | 1.53 | 10.4 | 0.235 | 0.1179 | 0.3 |
| 23 | 1.59 | 10.4 | 0.218 | 0.1193 | 0.3 |
| 24 | 1.65 | 10.4 | 0.186 | 0.1292 | 0.2 |
| 25 | 1.72 | 10.4 | 0.217 | 0.1402 | 0.2 |
| 26 | 1.78 | 10.4 | 0.230 | 0.1605 | 0.3 |
| 27 | 1.84 | 10.4 | 0.277 | 0.1783 | 0.3 |
| 28 | 1.91 | 10.4 | 0.207 | 0.2005 | 0.1 |
| 29 | 1.95 | 10.4 | 0.157 | 0.1837 | 0.1 |
| 30 | 1.99 | 10.4 | 0.165 | 0.1726 | 0.1 |
| 31 | 2.04 | 10.3 | 0.183 | 0.1479 | 0.2 |
| 32 | 2.12 | 10.3 | 0.218 | 0.1591 | 0.2 |
| 33 | 2.21 | 10.3 | 0.244 | 0.1651 | 0.3 |
| 34 | 2.28 | 10.3 | 0.197 | 0.1762 | 0.2 |
| 35 | 2.35 | 10.3 | 0.181 | 0.1930 | 0.1 |
| 36 | 2.42 | 10.3 | 0.301 | 0.1647 | 0.4 |
| 37 | 2.48 | 10.3 | 0.206 | 0.1579 | 0.2 |
| 38 | 2.55 | 10.3 | 0.246 | 0.1227 | 0.3 |
| 39 | 2.61 | 10.3 | 0.235 | 0.1270 | 0.3 |
| 40 | 2.66 | 10.3 | 0.217 | 0.1306 | 0.2 |
| 41 | 2.71 | 10.3 | 0.174 | 0.1302 | 0.2 |
| 42 | 2.76 | 10.3 | 0.152 | 0.1253 | 0.1 |
| 43 | 2.82 | 10.3 | 0.165 | 0.1394 | 0.1 |
| 44 | 2.86 | 10.3 | 0.109 | 0.1355 | 0.1 |
| 45 | 2.88 | 10.3 | 0.104 | 0.1489 | 0.0 |
| 46 | 2.91 | 10.3 | 0.109 | 0.1474 | 0.1 |
| 47 | 2.95 | 10.3 | 0.111 | 0.1560 | 0.1 |
| 48 | 2.98 | 10.2 | 0.107 | 0.1561 | 0.1 |
| 49 | 3.05 | 10.2 | 0.153 | 0.1407 | 0.1 |
| 50 | 3.10 | 10.2 | 0.183 | 0.1106 | 0.2 |
| 51 | 3.14 | 10.2 | 0.204 | 0.1219 | 0.2 |
| 52 | 3.21 | 10.2 | 0.183 | 0.1429 | 0.2 |
| 53 | 3.27 | 10.2 | 0.197 | 0.1595 | 0.2 |
| 54 | 3.30 | 10.2 | 0.170 | 0.1650 | 0.1 |
| 55 | 3.43 | 10.2 | 0.198 | 0.1443 | 0.2 |
| 56 | 3.48 | 10.2 | 0.194 | 0.1538 | 0.2 |
| 57 | 3.52 | 10.2 | 0.142 | 0.1786 | 0.1 |
| 58 | 3.56 | 10.2 | 0.301 | 0.1535 | 0.5 |
| 59 | 3.64 | 10.2 | 0.232 | 0.1934 | 0.2 |
| 60 | 3.68 | 10.1 | 0.182 | 0.1964 | 0.2 |
| 61 | 3.73 | 10.1 | 0.242 | 0.1969 | 0.2 |
| 62 | 3.81 | 10.1 | 0.428 | 0.1615 | 0.8 |
| 63 | 3.91 | 10.1 | 0.134 | 0.1392 | 0.1 |
| 64 | 3.96 | 10.1 | 0.150 | 0.1490 | 0.1 |
| 65 | 4.01 | 10.1 | 0.122 | 0.1400 | 0.1 |
| 66 | 4.08 | 10.1 | 0.177 | 0.1337 | 0.2 |
| 67 | 4.15 | 10.1 | 0.146 | 0.1455 | 0.1 |
| 68 | 4.18 | 10.1 | 0.163 | 0.1492 | 0.1 |
| 69 | 4.23 | 10.1 | 0.155 | 0.1423 | 0.1 |
| 70 | 4.28 | 10.0 | 0.153 | 0.1410 | 0.1 |
| 71 | 4.32 | 10.0 | 0.154 | 0.1305 | 0.1 |
| 72 | 4.37 | 10.0 | 0.146 | 0.1487 | 0.1 |
| 73 | 4.41 | 10.0 | 0.174 | 0.1354 | 0.2 |
| 74 | 4.46 | 10.0 | 0.147 | 0.1338 | 0.1 |
| 75 | 4.50 | 10.0 | 0.141 | 0.1205 | 0.1 |
| 76 | 4.54 | 10.0 | 0.119 | 0.1384 | 0.1 |
| 77 | 4.62 | 10.0 | 0.215 | 0.1039 | 0.3 |
| 78 | 4.74 | 10.0 | 0.106 | 0.1020 | 0.1 |
| 79 | 4.81 | 9.9 | 0.140 | 0.1012 | 0.1 |
| 80 | 4.85 | 9.9 | 0.131 | 0.1057 | 0.1 |
| 81 | 4.89 | 9.9 | 0.149 | 0.1116 | 0.1 |
| 82 | 4.92 | 9.9 | 0.135 | 0.1140 | 0.1 |
| 83 | 4.95 | 9.9 | 0.123 | 0.1204 | 0.1 |
| 84 | 4.99 | 9.9 | 0.115 | 0.1272 | 0.1 |
| 85 | 5.01 | 9.9 | 0.103 | 0.1273 | 0.1 |
| 86 | 5.06 | 9.9 | 0.056 | 0.1434 | 0.0 |
| 87 | 5.09 | 9.9 | 0.044 | 0.1461 | 0.0 |
| 88 | 5.12 | 9.9 | 0.047 | 0.1345 | 0.0 |
| 89 | 5.14 | 9.9 | 0.054 | 0.1546 | 0.0 |
| 90 | 5.19 | 9.9 | 0.081 | 0.1456 | 0.0 |
| 91 | 5.23 | 9.9 | 0.031 | 0.2831 | 0.0 |
| 92 | 5.31 | 9.8 | 0.078 | 0.1894 | 0.0 |
| 93 | 5.40 | 9.8 | 0.073 | 0.1423 | 0.0 |
| 94 | 5.57 | 9.8 | 0.227 | 0.1352 | 0.3 |
| 95 | 5.66 | 9.8 | 0.253 | 0.1434 | 0.3 |
| 96 | 5.86 | 9.7 | 0.065 | 0.3235 | 0.0 |
| 97 | 6.95 | 9.4 | 0.051 | 0.2187 | 0.0 |
| 98 | 6.98 | 9.4 | 0.036 | 0.2769 | 0.0 |
| 99 | 7.05 | 9.4 | 0.043 | 0.2351 | 0.0 |
| 100 | 7.08 | 9.4 | 0.064 | 0.1962 | 0.0 |
| 101 | 7.09 | 9.4 | 0.066 | 0.1962 | 0.0 |
| 102 | 7.30 | 9.3 | 0.033 | the rule fails | 0.0 |
| 103 | 7.53 | 9.3 | 0.390 | 0.1847 | 0.6 |
| 104 | 7.79 | 9.2 | 0.840 | 0.1334 | 3.4 |
| 105 | 8.08 | 9.1 | 0.340 | 0.2428 | 0.6 |
| 106 | 8.19 | 9.1 | 0.317 | 0.2137 | 0.4 |
| 107 | 8.35 | 9.0 | 0.042 | the rule fails | 0.0 |
| 108 | 8.42 | 9.0 | 0.057 | 0.3916 | 0.0 |
| 109 | 8.45 | 9.0 | 0.036 | 0.5904 | 0.0 |
| 110 | 8.48 | 9.0 | 0.061 | 0.2907 | 0.0 |
| 111 | 8.50 | 9.0 | 0.071 | 0.3044 | 0.0 |
| 112 | 8.65 | 8.9 | 0.124 | 0.2354 | 0.0 |
| 113 | 8.78 | 8.9 | 0.052 | 0.2778 | 0.0 |
| 114 | 8.83 | 8.9 | 0.057 | 0.2905 | 0.0 |
| 115 | 8.91 | 8.8 | 0.063 | 0.3073 | 0.0 |
| 116 | 8.96 | 8.8 | 0.065 | 0.3055 | 0.0 |
| 117 | 9.01 | 8.8 | 0.075 | 0.2154 | 0.0 |
| 118 | 9.08 | 8.8 | 0.063 | 0.2831 | 0.0 |
| 119 | 9.10 | 8.8 | 0.054 | 0.2794 | 0.0 |
| 120 | 9.18 | 8.8 | 0.028 | 0.4955 | 0.0 |
| 121 | 9.41 | 8.7 | 0.045 | 0.4212 | 0.0 |
| 122 | 9.51 | 8.6 | 0.048 | the rule fails | 0.0 |
| 123 | 9.55 | 8.6 | 0.090 | 0.2359 | 0.0 |
| 124 | 9.65 | 8.6 | 0.038 | the rule fails | 0.0 |
| 125 | 9.70 | 8.6 | 0.077 | 0.3533 | 0.0 |
| 126 | 9.79 | 8.5 | 0.086 | 0.2204 | 0.0 |
| 127 | 9.84 | 8.5 | 0.066 | 0.2156 | 0.0 |
| 128 | 9.88 | 8.5 | 0.058 | 0.2136 | 0.0 |
| 129 | 9.92 | 8.5 | 0.047 | 0.2315 | 0.0 |
| 130 | 9.96 | 8.5 | 0.067 | 0.1925 | 0.0 |
| 131 | 10.00 | 8.5 | 0.056 | 0.2203 | 0.0 |
| 132 | 10.03 | 8.5 | 0.053 | 0.2746 | 0.0 |
| 133 | 10.05 | 8.5 | 0.037 | 0.2608 | 0.0 |
| 134 | 10.11 | 8.4 | 0.069 | 0.2009 | 0.0 |
| 135 | 10.14 | 8.4 | 0.066 | 0.2373 | 0.0 |
| 136 | 10.19 | 8.4 | 0.068 | 0.2946 | 0.0 |
| 137 | 10.23 | 8.4 | 0.106 | 0.3492 | 0.0 |
| 138 | 10.26 | 8.4 | 0.090 | 0.2902 | 0.0 |
| 139 | 10.28 | 8.4 | 0.125 | 0.2222 | 0.0 |
| 140 | 10.31 | 8.4 | 0.126 | 0.1981 | 0.1 |
| 141 | 10.46 | 8.3 | 0.057 | 0.3507 | 0.0 |
| 142 | 10.49 | 8.3 | 0.138 | 0.1997 | 0.1 |
| 143 | 10.53 | 8.3 | 0.138 | 0.1668 | 0.1 |
| 144 | 10.71 | 8.2 | 0.206 | 0.3224 | 0.1 |
| 145 | 11.18 | 8.1 | 0.061 | the rule fails | 0.0 |
| 146 | 11.19 | 8.0 | 0.055 | 0.5416 | 0.0 |
| 147 | 11.27 | 8.0 | 0.030 | 1.0719 | 0.0 |
| 148 | 11.30 | 8.0 | 0.063 | 0.7997 | 0.0 |
| 149 | 11.38 | 8.0 | 0.043 | 0.6724 | 0.0 |
| 150 | 11.43 | 8.0 | 0.041 | 1.0991 | 0.0 |
| 151 | 14.84 | 6.7 | 0.055 | the rule fails | 0.0 |
| 152 | 15.03 | 6.6 | 0.060 | 0.9793 | 0.0 |
| 153 | 15.10 | 6.6 | 0.088 | 0.4769 | 0.0 |
| 154 | 15.16 | 6.5 | 0.040 | the rule fails | 0.0 |
| 155 | 15.17 | 6.5 | 0.061 | the rule fails | 0.0 |
| 156 | 15.29 | 6.5 | 0.077 | the rule fails | 0.0 |
| 157 | 15.39 | 6.5 | 0.109 | 0.4541 | 0.0 |
| 158 | 15.44 | 6.4 | 0.090 | 0.4128 | 0.0 |
| 159 | 15.53 | 6.4 | 0.110 | 0.2965 | 0.0 |
| 160 | 15.67 | 6.3 | 0.135 | 0.3706 | 0.0 |
| 161 | 15.71 | 6.3 | 0.132 | 0.3366 | 0.0 |
| 162 | 15.84 | 6.3 | 0.093 | 0.4949 | 0.0 |

The heat capacity comes to 1.52 MJ/(m³ K), and the last column to 0.114 W/(m K). The mean mode moves at 0.17 km/s and has a width of 0.23 THz, against a mean spacing between branches of 15.88/162 = 0.098 THz. Weighted by the particle conductivity, the median speed is 1.16 km/s, the median lifetime 5.7 ps and the median mean free path 6.9 nm.

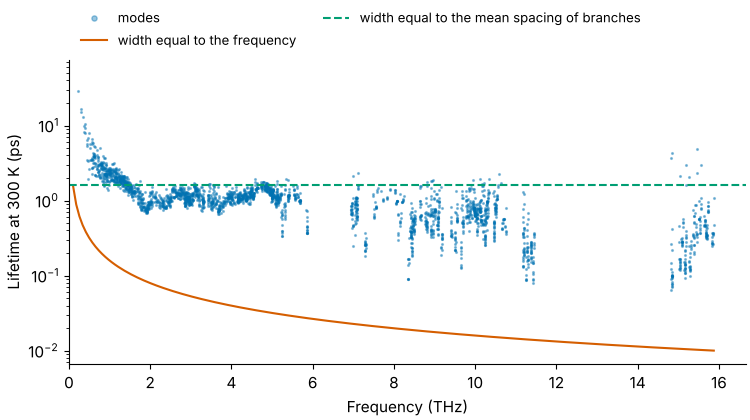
The lifetimes at 300 K of 2,500 modes of S3, picked at random from the mesh's distinct wave vectors. Modes below the dashed line overlap their neighbours, as do some above it where branches crowd. Below the solid line a mode would hardly oscillate, and none of those drawn lies there. The short lifetimes in flat branches from 7.3 THz up are probably artefacts of the rule for isotopes, which fails there.

#### The conductivity

Conductivities are in W/(m K). x, y and z are the Cartesian axes in which the conventional cell's unit vectors are a = (1.000, 0.000, 0.000), b = (0.438, 0.899, 0.000), c = (0.075, 0.166, 0.983).

| T (K) | xx | yy | zz | yz | xz | xy | Mean as particles | Mean between branches | Mean in total | Width ÷ frequency, capped at 100%, mean by heat capacity |
| --- | --- | --- | --- | --- | --- | --- | --- | --- | --- | --- |
| 50 | 0.756 | 0.661 | 0.837 | −0.056 | −0.075 | 0.056 | 0.690 | 0.061 | 0.751 | 0.9% |
| 100 | 0.414 | 0.370 | 0.559 | −0.041 | −0.044 | 0.039 | 0.332 | 0.116 | 0.448 | 1.5% |
| 150 | 0.324 | 0.297 | 0.493 | −0.037 | −0.034 | 0.038 | 0.223 | 0.149 | 0.371 | 2.0% |
| 200 | 0.284 | 0.266 | 0.462 | −0.034 | −0.028 | 0.038 | 0.169 | 0.169 | 0.337 | 2.5% |
| 300 | 0.251 | 0.240 | 0.428 | −0.032 | −0.022 | 0.041 | 0.114 | 0.192 | 0.306 | 3.5% |
| 400 | 0.239 | 0.231 | 0.408 | −0.030 | −0.018 | 0.044 | 0.086 | 0.207 | 0.293 | 4.6% |
| 500 | 0.235 | 0.229 | 0.396 | −0.029 | −0.016 | 0.046 | 0.069 | 0.217 | 0.286 | 5.6% |
| 600 | 0.234 | 0.230 | 0.387 | −0.029 | −0.014 | 0.048 | 0.058 | 0.226 | 0.284 | 6.7% |
| 750 | 0.237 | 0.233 | 0.379 | −0.029 | −0.012 | 0.051 | 0.047 | 0.236 | 0.283 | 8.3% |
| 900 | 0.241 | 0.239 | 0.374 | −0.030 | −0.011 | 0.053 | 0.039 | 0.246 | 0.285 | 10.0% |

At 300 K the principal values are 0.204, 0.278 and 0.437, and the terms between branches give 63% of the mean. From 300 to 600 K the mean goes as T to the power −0.11, where particles with a classical heat capacity would give −1. The value at 50 K hangs on few modes, and is the least sure.

With the heat capacity C, the mean conductivity gives the diffusivity κ/C, which sets how fast a change of temperature spreads, and the effusivity √(κC), which sets how much heat a surface takes up.

| T (K) | κ (W/(m K)) | C (MJ/(m³ K)) | Diffusivity (mm²/s) | Effusivity (W √s/(m² K)) |
| --- | --- | --- | --- | --- |
| 100 | 0.448 | 0.960 | 0.467 | 660 |
| 300 | 0.306 | 1.52 | 0.201 | 680 |
| 600 | 0.284 | 1.64 | 0.172 | 680 |

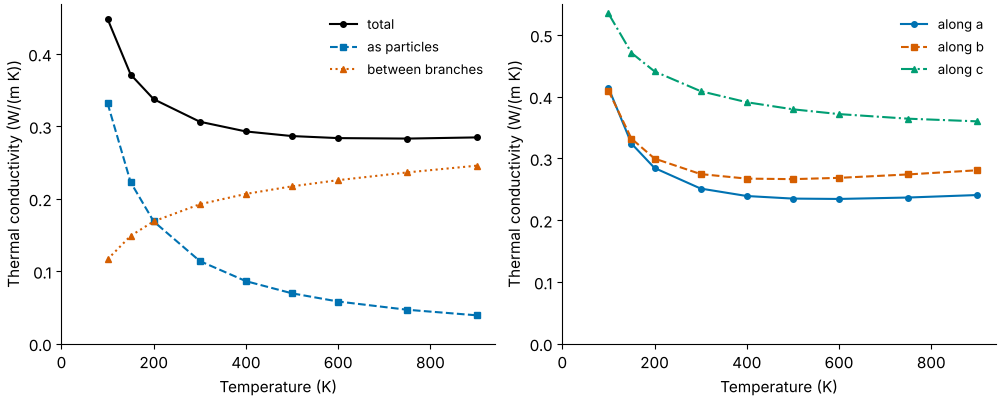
The lattice's thermal conductivity of S3, from the first run (on a mesh, with Lorentzian lines), as the mean over directions with its two parts (left), and in total along the conventional cell's axes (right).

#### Which phonons carry it

| Frequency (THz) | Particle conductivity at 300 K (mW/(m K)) |
| --- | --- |
| 0.00 to 0.79 | 82.6 |
| 0.79 to 1.59 | 14.0 |
| 1.59 to 2.38 | 2.5 |
| 2.38 to 3.18 | 2.6 |
| 3.18 to 3.97 | 3.2 |
| 3.97 to 4.76 | 1.8 |
| 4.76 to 5.56 | 0.8 |
| 5.56 to 6.35 | 0.5 |
| 6.35 to 7.15 | 0.0 |
| 7.15 to 7.94 | 4.0 |
| 7.94 to 8.73 | 1.0 |
| 8.73 to 9.53 | 0.1 |
| 9.53 to 10.32 | 0.3 |
| 10.32 to 11.11 | 0.2 |
| 11.11 to 11.91 | 0.0 |
| 11.91 to 12.70 | 0.0 |
| 12.70 to 13.50 | 0.0 |
| 13.50 to 14.29 | 0.0 |
| 14.29 to 15.08 | 0.0 |
| 15.08 to 15.88 | 0.1 |

| Mean free path up to (nm) | Share of the particle conductivity |
| --- | --- |
| 0.060 | 0.2% |
| 0.12 | 0.9% |
| 0.24 | 3.6% |
| 0.48 | 10.1% |
| 0.96 | 18.1% |
| 1.9 | 27.6% |
| 3.9 | 36.1% |
| 7.7 | 55.9% |
| 15 | 72.0% |
| 31 | 97.6% |

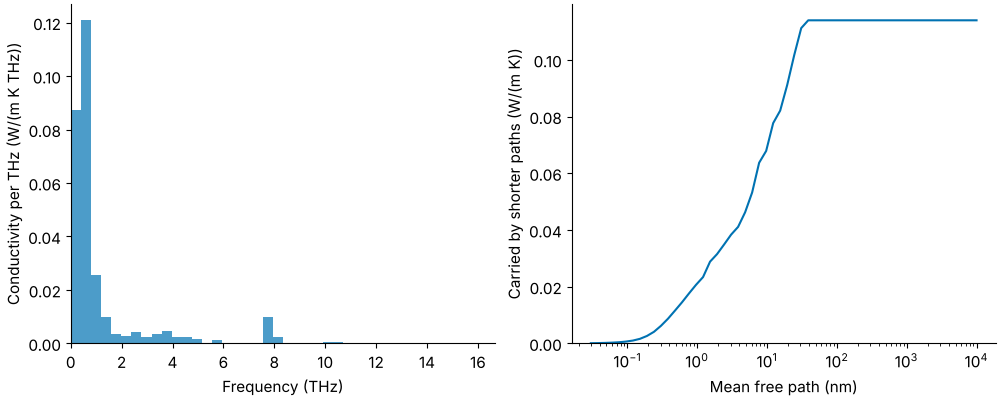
Which phonons of S3 carry the particle part of the conductivity at 300 K, by frequency (left) and accumulated over mean free path (right). Half of it comes from under 0.6 THz, and half from paths shorter than 6.9 nm.

Walls a distance L apart add a rate of about v/L to each mode. This is the mean conductivity with them, taking the terms between branches as unchanged, beside that of an isotopically pure crystal.

| T (K) | Large crystal | L = 10 nm | L = 30 nm | L = 100 nm | L = 1,000 nm | No isotopes |
| --- | --- | --- | --- | --- | --- | --- |
| 100 | 0.448 | 0.244 | 0.309 | 0.377 | 0.438 | 0.459 |
| 300 | 0.306 | 0.262 | 0.282 | 0.297 | 0.305 | 0.312 |
| 600 | 0.284 | 0.268 | 0.276 | 0.281 | 0.283 | 0.286 |

#### Convergence

At 300 K, as means over directions in W/(m K):

| Run | Wave vectors | Range of the constants (Å) | As particles | Between branches | Total |
| --- | --- | --- | --- | --- | --- |
| Main | 126 | 6.44 | 0.114 | 0.192 | 0.306 |
| Coarser mesh | 40 | 6.44 | 0.081 | 0.198 | 0.279 |
| Coarser mesh and shorter range | 40 | 5.29 | 0.080 | 0.198 | 0.278 |

The runs' differences give an error bar on the mean at 300 K. Where the finer mesh gives more, what a mesh misses is taken to go as its spacing.

| Source | Arithmetic | Change (W/(m K)) |
| --- | --- | --- |
| Mesh, carried on to an endless one | (0.306 − 0.279)/(∛(126/40) − 1) | 0.058 |
| Range of the constants | 0.278 − 0.279 | −0.001 |

The root of the sum of their squares is 0.058 W/(m K).

A finite mesh misses the longest sound waves, and relaxation times treat collisions that keep the crystal momentum as if they resisted the flow. Both tend to make the value too low, and leaving out four-phonon scattering and defects makes it too high.

### The polymorph's values

At 300 K the mean is 0.31 ± 0.06 W/(m K). That bar is the mean's alone, and covers the mesh and the range of the third-order constants, but those constants weren't tested against DFT for S3. It doesn't cover the harmonic supercell's size, four-phonon scattering, the shift of frequencies with temperature or defects, which may matter more.

At 300 K S3 conducts 0.251, 0.274 and 0.409 W/(m K) along its conventional axes a, b and c. Half of its particle part comes from mean free paths under 6.9 nm, and grains of 30 nm would bring the mean down to 0.282 W/(m K).

The formula for the coherence counts beating within one layer, chain or molecular unit as flow, even where no force joins that unit to the next. So it can overstate the conductivity across weak bonds, and with it the mean, which the bar doesn't cover. In S3 50% of the rms force at 600 K isn't harmonic, so its values at that temperature and above are rough. For Cl in S3 44% of the rms force isn't harmonic at 300 K, so that element's motion is rough from there. No separate long-range electric term is added to the phonons, so the splitting of longitudinal from transverse optical modes is missing at Γ and rough near it. The values are for a perfect crystal, and assume that the phase survives at each temperature.

The terms between branches here have Lorentzian lines, which overstate the pairs of modes that lie far apart in frequency. A rough test took the modes as damped oscillators instead, with 16 wave vectors, a small supercell and the widths found before. At 300 K it lowers the mean conductivity of S3 by 7%, or 10% in the worst direction. So the values with Lorentzians are probably too high by about that much, which their bars don't cover.

Further known sources of error: the Lorentzian lines, which overstate the terms between branches.

## Powder patterns and thermal motion of polymorph S3

DFT here is VASP in r²SCAN+rVV10.

The phonons here are calculated in the learned interatomic potential that was used for the structure search.

A powder pattern is how a laboratory would recognise the phase. The lines' places follow from the cell by Bragg's law, λ = 2d sin θ, and their strengths from the structure factor F = Σ f·exp(−2π² g·U·g)·exp(2πi g·r), summed over the atoms. Here g is the reciprocal vector of length 1/d, r an atom's place, U its tensor of mean square displacements, and f its scattering strength. For X-rays f starts at the atomic number and falls with sin θ/λ, and for neutrons it's a fixed length, which doesn't grow with the atomic number. Both come from standard tables for neutral, natural atoms. The wavelength is set to λ = 1.5406 Å (copper Kα₁) throughout.

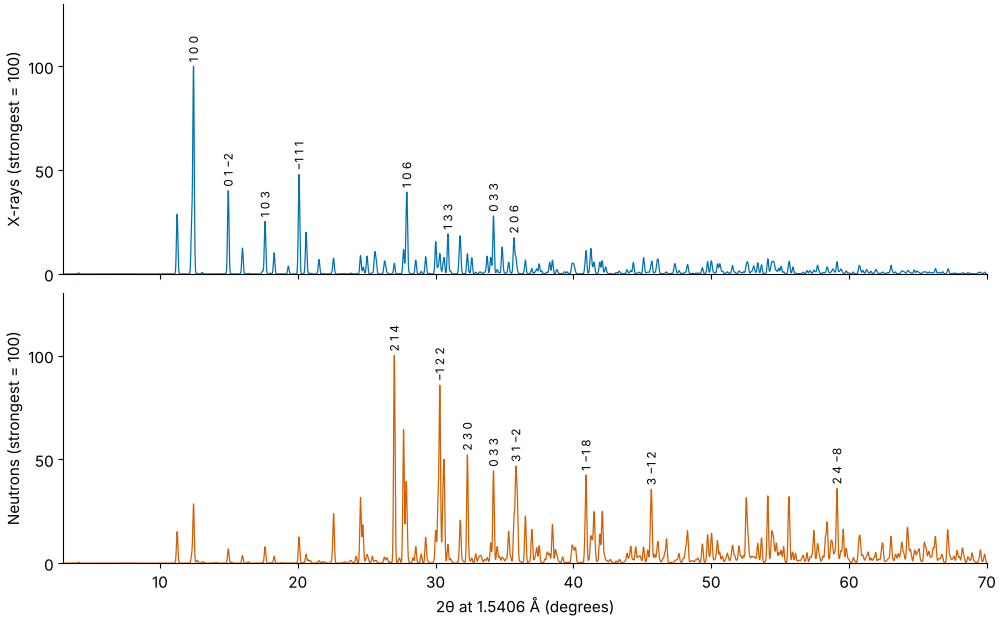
The calculated powder pattern of S3, for X-rays (top) and neutrons (bottom). Lines are given a full width of 0.12°, and some strong peaks are labelled, in the conventional cell of S3, by the reflection that adds the most at their top.

### Polymorph S3

DFT's static cell, in P1, has a = 7.826, b = 8.808 and c = 21.700 Å, with α = 79.9°, β = 85.9° and γ = 64.0°. The thermal strain comes from the learned potential's phonons in twelve strained cells. To first order it is the elastic compliance times Σ E·γ/V, where E is a mode's energy with its zero-point part, γ its Grüneisen tensor and V the volume. At 300 K that gives 1.10%, 1.29% and 1.01% along a, b and c. The cell then has a = 7.912, b = 8.921 and c = 21.919 Å, with α = 79.6°, β = 86.0° and γ = 64.0°, which is 3.3% larger in volume. The fractional coordinates are left as DFT's.

#### Thermal motion

An atom of mass m has U = Σ E·e·e*/(m·ω²), averaged over the mesh's wave vectors and summed over the branches, where E is a mode's energy with its zero-point part and e the atom's part of its eigenvector. These come from the learned potential's harmonic phonons, on a mesh of 10×10×4. A finite mesh misses a little of the longest waves' motion. At 300 K the distinct sites have the following, in Å², with B = 8π²U for the mean.

| Element and Wyckoff letter | x | y | z | Least U | Middle | Greatest | Mean U | B |
| --- | --- | --- | --- | --- | --- | --- | --- | --- |
| S a | 0.9349 | 0.1893 | 0.1064 | 0.0218 | 0.0294 | 0.0406 | 0.0306 | 2.42 |
| S a | 0.1201 | 0.4416 | 0.2811 | 0.0236 | 0.0276 | 0.0435 | 0.0315 | 2.49 |
| S a | 0.8910 | 0.8778 | 0.4467 | 0.0226 | 0.0262 | 0.0305 | 0.0264 | 2.09 |
| S a | 0.0889 | 0.1465 | 0.5520 | 0.0233 | 0.0280 | 0.0354 | 0.0289 | 2.28 |
| S a | 0.9002 | 0.5301 | 0.7778 | 0.0225 | 0.0293 | 0.0352 | 0.0290 | 2.29 |
| S a | 0.1112 | 0.7943 | 0.8924 | 0.0241 | 0.0295 | 0.0379 | 0.0305 | 2.41 |
| Cl a | 0.0003 | 0.3070 | 0.2501 | 0.0258 | 0.0424 | 0.0656 | 0.0446 | 3.52 |
| Cl a | 0.7818 | 0.0896 | 0.2251 | 0.0216 | 0.0332 | 0.0707 | 0.0418 | 3.30 |
| Cl a | 0.9125 | 0.6848 | 0.2657 | 0.0256 | 0.0565 | 0.0973 | 0.0598 | 4.72 |
| Cl a | 0.1018 | 0.9599 | 0.0793 | 0.0302 | 0.0484 | 0.1271 | 0.0686 | 5.42 |
| Cl a | 0.7149 | 0.8113 | 0.0832 | 0.0214 | 0.0246 | 0.0298 | 0.0252 | 1.99 |
| Cl a | 0.2998 | 0.8344 | 0.2486 | 0.0213 | 0.0241 | 0.0301 | 0.0251 | 1.98 |
| Cl a | 0.1709 | 0.5299 | 0.1294 | 0.0231 | 0.0383 | 0.0666 | 0.0427 | 3.37 |
| Cl a | 0.9156 | 0.3564 | 0.0275 | 0.0250 | 0.0517 | 0.1147 | 0.0638 | 5.04 |
| Cl a | 0.4050 | 0.1094 | 0.1606 | 0.0187 | 0.0244 | 0.0645 | 0.0359 | 2.83 |
| Cl a | 0.5048 | 0.4250 | 0.3123 | 0.0213 | 0.0266 | 0.0478 | 0.0319 | 2.52 |
| Cl a | 0.5765 | 0.5376 | 0.1601 | 0.0187 | 0.0244 | 0.0735 | 0.0389 | 3.07 |
| Cl a | 0.5630 | 0.2233 | 0.0213 | 0.0209 | 0.0248 | 0.0520 | 0.0326 | 2.57 |
| Cl a | 0.0945 | 0.9854 | 0.6318 | 0.0271 | 0.0535 | 0.1254 | 0.0687 | 5.42 |
| Cl a | 0.7129 | 0.7820 | 0.5581 | 0.0214 | 0.0320 | 0.0596 | 0.0377 | 2.98 |
| Cl a | 0.9172 | 0.3813 | 0.5747 | 0.0256 | 0.0381 | 0.1398 | 0.0678 | 5.35 |
| Cl a | 0.0652 | 0.6364 | 0.4292 | 0.0249 | 0.0339 | 0.0724 | 0.0437 | 3.45 |
| Cl a | 0.7002 | 0.5064 | 0.4158 | 0.0232 | 0.0254 | 0.0291 | 0.0259 | 2.05 |
| Cl a | 0.2914 | 0.5243 | 0.5835 | 0.0226 | 0.0267 | 0.0304 | 0.0266 | 2.10 |
| Cl a | 0.2597 | 0.2477 | 0.4363 | 0.0234 | 0.0290 | 0.0596 | 0.0373 | 2.95 |
| Cl a | 0.9082 | 0.0281 | 0.3671 | 0.0268 | 0.0508 | 0.0870 | 0.0549 | 4.33 |
| Cl a | 0.3454 | 0.8115 | 0.4816 | 0.0202 | 0.0250 | 0.0452 | 0.0301 | 2.38 |
| Cl a | 0.4358 | 0.1151 | 0.6459 | 0.0217 | 0.0245 | 0.0490 | 0.0317 | 2.50 |
| Cl a | 0.6310 | 0.2194 | 0.5137 | 0.0193 | 0.0258 | 0.0462 | 0.0304 | 2.40 |
| Cl a | 0.5277 | 0.9193 | 0.3489 | 0.0220 | 0.0239 | 0.0400 | 0.0287 | 2.26 |
| Cl a | 0.1145 | 0.6487 | 0.9760 | 0.0259 | 0.0704 | 0.1024 | 0.0662 | 5.23 |
| Cl a | 0.7248 | 0.4329 | 0.8915 | 0.0209 | 0.0311 | 0.0620 | 0.0380 | 3.00 |
| Cl a | 0.9335 | 0.0363 | 0.9077 | 0.0260 | 0.0379 | 0.0985 | 0.0541 | 4.27 |
| Cl a | 0.0737 | 0.2896 | 0.7602 | 0.0260 | 0.0374 | 0.1487 | 0.0707 | 5.58 |
| Cl a | 0.6942 | 0.1545 | 0.7448 | 0.0227 | 0.0260 | 0.0327 | 0.0271 | 2.14 |
| Cl a | 0.3145 | 0.1758 | 0.9206 | 0.0221 | 0.0255 | 0.0323 | 0.0266 | 2.10 |
| Cl a | 0.2780 | 0.8954 | 0.7758 | 0.0226 | 0.0307 | 0.0639 | 0.0391 | 3.08 |
| Cl a | 0.9050 | 0.6810 | 0.6963 | 0.0279 | 0.0492 | 0.1432 | 0.0734 | 5.80 |
| Cl a | 0.3565 | 0.4611 | 0.8148 | 0.0195 | 0.0254 | 0.0435 | 0.0295 | 2.33 |
| Cl a | 0.4674 | 0.7630 | 0.9840 | 0.0224 | 0.0237 | 0.0480 | 0.0314 | 2.48 |
| Cl a | 0.6512 | 0.8686 | 0.8503 | 0.0197 | 0.0257 | 0.0460 | 0.0305 | 2.41 |
| Cl a | 0.5493 | 0.5653 | 0.6824 | 0.0217 | 0.0220 | 0.0460 | 0.0299 | 2.36 |
| Pd a | 0.3407 | 0.4742 | 0.2186 | 0.0177 | 0.0231 | 0.0281 | 0.0230 | 1.81 |
| Pd a | 0.6673 | 0.1618 | 0.1245 | 0.0176 | 0.0201 | 0.0323 | 0.0233 | 1.84 |
| Pd a | 0.5055 | 0.6746 | 0.3311 | 0.0181 | 0.0206 | 0.0245 | 0.0211 | 1.67 |
| Pd a | 0.5024 | 0.8210 | 0.1642 | 0.0166 | 0.0217 | 0.0229 | 0.0204 | 1.61 |
| Pd a | 0.3590 | 0.1698 | 0.5398 | 0.0186 | 0.0219 | 0.0266 | 0.0224 | 1.77 |
| Pd a | 0.6160 | 0.8620 | 0.4548 | 0.0185 | 0.0212 | 0.0269 | 0.0222 | 1.75 |
| Pd a | 0.4922 | 0.3401 | 0.6644 | 0.0176 | 0.0204 | 0.0267 | 0.0216 | 1.70 |
| Pd a | 0.4918 | 0.5154 | 0.4986 | 0.0176 | 0.0213 | 0.0231 | 0.0207 | 1.63 |
| Pd a | 0.3803 | 0.8191 | 0.8787 | 0.0184 | 0.0216 | 0.0263 | 0.0221 | 1.75 |
| Pd a | 0.6282 | 0.5102 | 0.7883 | 0.0191 | 0.0201 | 0.0260 | 0.0217 | 1.72 |
| Pd a | 0.5157 | 0.9935 | 0.0021 | 0.0177 | 0.0209 | 0.0252 | 0.0213 | 1.68 |
| Pd a | 0.5043 | 0.1649 | 0.8327 | 0.0174 | 0.0214 | 0.0229 | 0.0206 | 1.63 |

| T (K) | Mean U of S | Mean U of Cl | Mean U of Pd |
| --- | --- | --- | --- |
| 0 | 0.0034 | 0.0046 | 0.0019 |
| 100 | 0.0107 | 0.0149 | 0.0075 |
| 200 | 0.0200 | 0.0283 | 0.0146 |
| 300 | 0.0295 | 0.0420 | 0.0217 |
| 400 | 0.0391 | 0.0557 | 0.0289 |
| 600 | 0.0584 | 0.0834 | 0.0432 |
| 900 | 0.0874 | 0.1249 | 0.0647 |

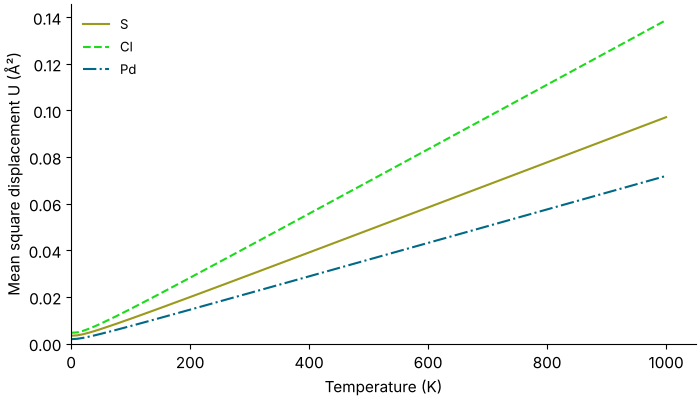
The harmonic mean square displacement along one direction in S3, averaged over directions and over each element's atoms. What remains at 0 K is zero-point motion.

#### The strongest X-ray line, worked through

For 1 0 0, d = 7.1101 Å, so 2θ = 12.44° and sin θ/λ = 0.0703 per Å. Each element's sum is over its atoms in the calculated cell of 54, and holds their phases and thermal factors.

| Element | f (electrons) | Sum, real part | Imaginary part |
| --- | --- | --- | --- |
| S | 15.02 | 4.788 | 0.238 |
| Cl | 16.06 | −1.372 | −0.598 |
| Pd | 44.52 | −9.734 | −0.029 |

Adding f times each sum gives |F| = 383.6 electrons. The line's strength is |F|² times the number of equivalent reflections, 2, times the Lorentz and polarisation factor (1 + cos²2θ)/(sin²θ·cos θ) = 167.4. Neutrons have the same form without the factor 1 + cos²2θ.

#### Lines

From 2θ = 3.1° to 70°, 343 distinct reflections reach 1% of the strongest for X-rays or for neutrons. These are the 150 strongest. Reflections that overlap are listed apart.

| h k l | d (Å) | 2θ (°) | Equivalents | X-ray F (electrons) | X-ray strength (strongest = 100) | Neutron F (fm) | Neutron strength (strongest = 100) |
| --- | --- | --- | --- | --- | --- | --- | --- |
| 0 1 1 | 7.8585 | 11.25 | 2 | 186.5 | 29.0 | 37.9 | 15.1 |
| 0 0 3 | 7.1851 | 12.31 | 2 | 189.2 | 24.8 | 20.3 | 3.6 |
| 1 0 0 | 7.1101 | 12.44 | 2 | 383.6 | 100.0 | 57.3 | 28.4 |
| 0 1 −2 | 5.9173 | 14.96 | 2 | 293.6 | 40.3 | 32.5 | 6.3 |
| 1 1 −2 | 5.5379 | 15.99 | 2 | 175.7 | 12.6 | 26.4 | 3.7 |
| 1 0 3 | 5.0271 | 17.63 | 2 | 276.4 | 25.5 | 42.7 | 7.9 |
| 0 1 4 | 4.8469 | 18.29 | 2 | 182.2 | 10.3 | 28.8 | 3.4 |
| 1 1 4 | 4.5906 | 19.32 | 2 | 117.4 | 3.8 | 5.8 | 0.1 |
| −1 1 1 | 4.4156 | 20.09 | 2 | 432.8 | 47.8 | 60.0 | 12.2 |
| 1 2 2 | 4.3064 | 20.61 | 2 | 287.7 | 20.0 | 34.9 | 3.9 |
| 1 2 −1 | 4.1216 | 21.54 | 2 | 178.2 | 7.0 | 19.5 | 1.1 |
| 2 1 1 | 3.9318 | 22.60 | 2 | 164.0 | 5.4 | 65.0 | 11.3 |
| 0 2 2 | 3.9293 | 22.61 | 2 | 104.6 | 2.2 | 67.5 | 12.2 |
| 2 1 −2 | 3.6222 | 24.56 | 2 | 230.3 | 8.9 | 117.5 | 31.6 |
| −1 1 4 | 3.5981 | 24.72 | 2 | 44.3 | 0.3 | 87.9 | 17.4 |
| 2 0 0 | 3.5550 | 25.03 | 2 | 230.7 | 8.6 | 41.0 | 3.7 |
| 2 2 2 | 3.4786 | 25.59 | 2 | 253.2 | 9.9 | 16.6 | 0.6 |
| 1 1 −5 | 3.4649 | 25.69 | 2 | 203.8 | 6.3 | 21.8 | 1.0 |
| 2 2 −1 | 3.3872 | 26.29 | 2 | 188.7 | 5.2 | 32.5 | 2.1 |
| 2 1 4 | 3.2987 | 27.01 | 2 | 194.4 | 5.2 | 229.1 | 100.0 |
| 1 0 −6 | 3.2204 | 27.68 | 2 | 301.9 | 11.9 | 188.2 | 64.4 |
| 2 0 −3 | 3.2000 | 27.86 | 2 | 290.6 | 10.9 | 133.4 | 31.9 |
| 1 0 6 | 3.1927 | 27.92 | 2 | 416.0 | 22.1 | 57.3 | 5.9 |
| 0 2 5 | 3.1920 | 27.93 | 2 | 313.2 | 12.5 | 72.1 | 9.3 |
| 1 2 −4 | 3.1227 | 28.56 | 2 | 234.2 | 6.7 | 68.2 | 8.0 |
| 0 1 7 | 3.0474 | 29.28 | 2 | 269.1 | 8.4 | 86.1 | 12.1 |
| 1 1 7 | 2.9750 | 30.01 | 2 | 376.1 | 15.5 | 97.6 | 14.9 |
| 0 2 −4 | 2.9587 | 30.18 | 2 | 153.3 | 2.5 | 133.4 | 27.5 |
| −1 2 2 | 2.9465 | 30.31 | 2 | 292.0 | 9.2 | 230.1 | 81.1 |
| 1 −1 5 | 2.9412 | 30.37 | 2 | 91.5 | 0.9 | 58.9 | 5.3 |
| 2 2 5 | 2.9254 | 30.53 | 2 | 172.7 | 3.2 | 130.1 | 25.5 |
| 1 3 0 | 2.9171 | 30.62 | 2 | 261.9 | 7.2 | 168.0 | 42.4 |
| 1 3 3 | 2.8919 | 30.90 | 2 | 434.4 | 19.5 | 78.2 | 9.0 |
| −2 1 1 | 2.8178 | 31.73 | 2 | 281.2 | 7.7 | 11.2 | 0.2 |
| 2 1 −5 | 2.8118 | 31.80 | 2 | 385.1 | 14.4 | 114.2 | 18.3 |
| 2 2 −4 | 2.7689 | 32.30 | 2 | 186.4 | 3.3 | 81.5 | 9.0 |
| 2 3 0 | 2.7682 | 32.31 | 2 | 257.8 | 6.2 | 175.4 | 41.8 |
| 2 3 3 | 2.7423 | 32.63 | 2 | 293.3 | 7.9 | 42.8 | 2.4 |
| 0 1 −7 | 2.7190 | 32.91 | 2 | 98.7 | 0.9 | 58.4 | 4.5 |
| −1 1 7 | 2.6543 | 33.74 | 2 | 314.1 | 8.4 | 32.7 | 1.3 |
| 0 3 0 | 2.6344 | 34.00 | 2 | 308.2 | 8.0 | 88.3 | 9.6 |
| 0 3 3 | 2.6195 | 34.20 | 2 | 583.4 | 28.2 | 189.9 | 44.1 |
| 3 2 1 | 2.5996 | 34.47 | 2 | 103.2 | 0.9 | 60.7 | 4.4 |
| 3 2 2 | 2.5742 | 34.82 | 2 | 394.5 | 12.4 | 42.2 | 2.1 |
| 2 0 −6 | 2.5406 | 35.30 | 2 | 136.0 | 1.4 | 82.7 | 7.9 |
| 3 2 −1 | 2.5398 | 35.31 | 2 | 228.0 | 4.0 | 76.9 | 6.8 |
| 2 0 6 | 2.5135 | 35.69 | 2 | 463.6 | 16.2 | 132.1 | 19.7 |
| 3 1 −2 | 2.5048 | 35.82 | 2 | 324.6 | 7.9 | 193.7 | 42.1 |
| 1 2 8 | 2.4980 | 35.92 | 2 | 151.2 | 1.7 | 112.9 | 14.2 |
| 1 3 6 | 2.4971 | 35.94 | 2 | 19.2 | 0.0 | 119.6 | 16.0 |
| 1 −2 4 | 2.4582 | 36.52 | 2 | 291.2 | 6.1 | 138.7 | 20.8 |
| 0 1 −8 | 2.4288 | 36.98 | 2 | 185.4 | 2.4 | 120.4 | 15.4 |
| 1 1 −8 | 2.4062 | 37.34 | 2 | 183.3 | 2.3 | 75.8 | 6.0 |
| 0 0 9 | 2.3950 | 37.52 | 2 | 254.7 | 4.4 | 80.6 | 6.7 |
| 0 3 −3 | 2.3492 | 38.28 | 2 | 289.0 | 5.4 | 51.7 | 2.7 |
| 3 3 0 | 2.3374 | 38.48 | 2 | 323.3 | 6.7 | 136.4 | 18.3 |
| 1 2 −7 | 2.3251 | 38.70 | 2 | 23.8 | 0.0 | 78.2 | 6.0 |
| 3 0 −3 | 2.2579 | 39.89 | 2 | 266.0 | 4.2 | 83.4 | 6.4 |
| 0 2 −7 | 2.2526 | 39.99 | 2 | 255.3 | 3.8 | 71.6 | 4.7 |
| 3 0 3 | 2.2436 | 40.16 | 2 | 95.2 | 0.5 | 84.6 | 6.5 |
| −2 2 2 | 2.2078 | 40.84 | 2 | 177.3 | 1.8 | 66.5 | 3.9 |
| 1 −1 8 | 2.2040 | 40.91 | 2 | 385.5 | 8.3 | 194.8 | 33.5 |
| 2 4 1 | 2.2021 | 40.95 | 2 | 218.6 | 2.7 | 94.8 | 7.9 |
| 3 1 −5 | 2.1861 | 41.26 | 2 | 457.9 | 11.5 | 115.2 | 11.5 |
| 1 −3 0 | 2.1809 | 41.37 | 2 | 224.9 | 2.8 | 98.4 | 8.4 |
| 0 1 10 | 2.1742 | 41.50 | 2 | 303.1 | 5.0 | 147.4 | 18.7 |
| 2 2 −7 | 2.1696 | 41.59 | 2 | 75.0 | 0.3 | 67.9 | 3.9 |
| 2 1 −8 | 2.1542 | 41.90 | 2 | 211.4 | 2.4 | 69.0 | 4.0 |
| 2 4 4 | 2.1532 | 41.92 | 2 | 157.5 | 1.3 | 102.9 | 9.0 |
| 1 1 10 | 2.1454 | 42.08 | 2 | 304.8 | 4.9 | 132.6 | 14.8 |
| 1 4 4 | 2.1437 | 42.12 | 2 | 180.3 | 1.7 | 116.4 | 11.4 |
| 2 4 −2 | 2.0608 | 43.90 | 2 | 207.6 | 2.1 | 76.8 | 4.6 |
| 1 4 −2 | 2.0488 | 44.17 | 2 | 181.2 | 1.5 | 100.2 | 7.7 |
| −3 1 1 | 2.0405 | 44.36 | 2 | 306.1 | 4.4 | 26.7 | 0.5 |
| 2 3 −6 | 2.0338 | 44.51 | 2 | 21.4 | 0.0 | 96.6 | 7.1 |
| 1 −3 3 | 2.0090 | 45.09 | 2 | 409.9 | 7.5 | 94.4 | 6.6 |
| 2 0 −9 | 1.9962 | 45.40 | 2 | 26.5 | 0.0 | 85.0 | 5.3 |
| 3 0 −6 | 1.9881 | 45.59 | 2 | 187.6 | 1.5 | 105.2 | 8.1 |
| 3 4 4 | 1.9868 | 45.62 | 2 | 134.4 | 0.8 | 109.7 | 8.8 |
| 3 −1 2 | 1.9850 | 45.67 | 2 | 57.9 | 0.1 | 166.9 | 20.3 |
| 2 3 9 | 1.9836 | 45.70 | 2 | 352.8 | 5.4 | 94.1 | 6.4 |
| 3 0 6 | 1.9686 | 46.07 | 2 | 332.6 | 4.7 | 83.3 | 5.0 |
| 3 2 8 | 1.9652 | 46.15 | 2 | 199.9 | 1.7 | 74.7 | 4.0 |
| 2 4 7 | 1.9466 | 46.62 | 2 | 30.7 | 0.0 | 75.2 | 4.0 |
| 1 4 7 | 1.9411 | 46.76 | 2 | 117.0 | 0.6 | 116.3 | 9.4 |
| 4 3 0 | 1.9064 | 47.66 | 2 | 199.6 | 1.6 | 77.4 | 4.1 |
| 0 4 −2 | 1.8880 | 48.16 | 2 | 78.1 | 0.2 | 86.8 | 5.0 |
| 2 −1 8 | 1.8838 | 48.27 | 2 | 222.5 | 1.9 | 119.4 | 9.4 |
| 4 1 −2 | 1.8827 | 48.30 | 2 | 237.9 | 2.2 | 80.9 | 4.3 |
| 4 2 5 | 1.8449 | 49.36 | 2 | 260.7 | 2.5 | 102.7 | 6.7 |
| 0 1 −11 | 1.8315 | 49.74 | 2 | 386.6 | 5.4 | 144.1 | 13.1 |
| 1 1 −11 | 1.8230 | 49.99 | 2 | 365.1 | 4.7 | 100.8 | 6.3 |
| 2 2 11 | 1.8212 | 50.04 | 2 | 241.3 | 2.1 | 121.6 | 9.2 |
| 3 −1 5 | 1.8073 | 50.46 | 2 | 319.3 | 3.5 | 130.0 | 10.4 |
| 3 3 9 | 1.8020 | 50.61 | 2 | 352.0 | 4.3 | 76.3 | 3.6 |
| 2 5 2 | 1.7837 | 51.17 | 2 | 166.8 | 0.9 | 81.2 | 4.0 |
| 0 2 −10 | 1.7715 | 51.55 | 2 | 307.2 | 3.1 | 85.3 | 4.3 |
| 1 −3 6 | 1.7568 | 52.01 | 2 | 200.8 | 1.3 | 114.2 | 7.6 |
| −1 3 9 | 1.7405 | 52.54 | 2 | 211.8 | 1.4 | 195.0 | 21.9 |
| −1 2 11 | 1.7400 | 52.55 | 2 | 223.9 | 1.6 | 104.5 | 6.3 |
| 4 1 −5 | 1.7367 | 52.66 | 2 | 340.9 | 3.7 | 126.1 | 9.1 |
| −1 4 4 | 1.7147 | 53.39 | 2 | 346.3 | 3.7 | 85.1 | 4.1 |
| 2 1 −11 | 1.7069 | 53.65 | 2 | 365.9 | 4.0 | 133.7 | 9.9 |
| 3 0 −9 | 1.6937 | 54.10 | 2 | 69.0 | 0.1 | 109.4 | 6.6 |
| 4 4 −2 | 1.6936 | 54.11 | 2 | 466.4 | 6.4 | 208.4 | 23.8 |
| 1 4 10 | 1.6856 | 54.39 | 2 | 381.9 | 4.3 | 136.2 | 10.1 |
| 3 5 5 | 1.6828 | 54.48 | 2 | 363.3 | 3.8 | 127.3 | 8.8 |
| 0 1 13 | 1.6804 | 54.57 | 2 | 222.1 | 1.4 | 90.8 | 4.5 |
| 3 0 9 | 1.6757 | 54.73 | 2 | 216.9 | 1.4 | 97.7 | 5.1 |
| 1 1 13 | 1.6660 | 55.08 | 2 | 357.7 | 3.6 | 101.2 | 5.5 |
| 1 −4 2 | 1.6611 | 55.26 | 2 | 191.4 | 1.0 | 117.3 | 7.3 |
| −3 2 5 | 1.6511 | 55.62 | 2 | 328.9 | 3.0 | 213.6 | 23.9 |
| 4 2 8 | 1.6493 | 55.68 | 2 | 382.2 | 4.1 | 154.6 | 12.5 |
| 2 3 12 | 1.6377 | 56.11 | 2 | 71.3 | 0.1 | 87.4 | 4.0 |
| 0 3 12 | 1.6156 | 56.95 | 2 | 247.3 | 1.6 | 98.7 | 4.9 |
| 0 5 2 | 1.6030 | 57.44 | 2 | 248.4 | 1.6 | 164.8 | 13.6 |
| 0 4 10 | 1.5960 | 57.72 | 2 | 379.7 | 3.7 | 129.4 | 8.3 |
| 3 2 −10 | 1.5816 | 58.29 | 2 | 141.1 | 0.5 | 151.7 | 11.2 |
| 4 3 9 | 1.5785 | 58.42 | 2 | 359.6 | 3.2 | 195.3 | 18.5 |
| 0 5 5 | 1.5717 | 58.70 | 2 | 127.3 | 0.4 | 105.4 | 5.4 |
| 5 2 2 | 1.5691 | 58.80 | 2 | 167.1 | 0.7 | 96.0 | 4.4 |
| 2 4 −8 | 1.5613 | 59.12 | 2 | 457.5 | 5.1 | 235.2 | 26.4 |
| 5 3 3 | 1.5607 | 59.15 | 2 | 185.1 | 0.8 | 132.9 | 8.4 |
| 1 4 −8 | 1.5546 | 59.41 | 2 | 297.7 | 2.1 | 104.3 | 5.1 |
| 1 5 −4 | 1.5503 | 59.58 | 2 | 71.7 | 0.1 | 168.6 | 13.4 |
| −4 1 4 | 1.5455 | 59.79 | 2 | 190.3 | 0.9 | 92.4 | 4.0 |
| 2 −3 6 | 1.5240 | 60.72 | 2 | 209.5 | 1.0 | 119.2 | 6.5 |
| 1 −4 5 | 1.5220 | 60.81 | 2 | 222.9 | 1.1 | 111.7 | 5.7 |
| −3 1 10 | 1.5219 | 60.81 | 2 | 211.4 | 1.0 | 92.0 | 3.9 |
| 3 4 −8 | 1.4971 | 61.93 | 2 | 295.7 | 1.9 | 104.8 | 4.9 |
| 2 2 14 | 1.4875 | 62.38 | 2 | 157.1 | 0.5 | 101.3 | 4.5 |
| −2 4 1 | 1.4859 | 62.45 | 2 | 12.8 | 0.0 | 100.5 | 4.4 |
| −2 4 4 | 1.4733 | 63.05 | 2 | 284.1 | 1.7 | 102.2 | 4.5 |
| 4 −1 5 | 1.4732 | 63.05 | 2 | 316.6 | 2.1 | 98.1 | 4.2 |
| 4 5 8 | 1.4570 | 63.84 | 2 | 234.1 | 1.1 | 129.5 | 7.1 |
| −1 4 10 | 1.4543 | 63.96 | 2 | 220.4 | 1.0 | 100.3 | 4.3 |
| 3 6 0 | 1.4491 | 64.22 | 2 | 179.1 | 0.6 | 176.8 | 13.2 |
| 1 4 13 | 1.4475 | 64.30 | 2 | 238.0 | 1.1 | 134.7 | 7.6 |
| 1 6 3 | 1.4318 | 65.09 | 2 | 184.4 | 0.7 | 119.3 | 5.9 |
| 2 2 −13 | 1.4247 | 65.46 | 2 | 203.5 | 0.8 | 116.9 | 5.6 |
| 5 0 0 | 1.4220 | 65.60 | 2 | 212.6 | 0.9 | 124.1 | 6.3 |
| −1 5 5 | 1.4126 | 66.09 | 2 | 36.0 | 0.0 | 100.4 | 4.1 |
| 3 5 11 | 1.4098 | 66.24 | 2 | 64.5 | 0.1 | 100.6 | 4.1 |
| −4 2 2 | 1.4089 | 66.29 | 2 | 337.8 | 2.2 | 131.5 | 7.0 |
| 1 3 15 | 1.3932 | 67.13 | 2 | 89.2 | 0.1 | 107.9 | 4.6 |
| 5 3 −6 | 1.3927 | 67.16 | 2 | 30.4 | 0.0 | 104.2 | 4.3 |
| 0 3 −12 | 1.3802 | 67.85 | 2 | 35.4 | 0.0 | 118.9 | 5.5 |
| 5 1 7 | 1.3738 | 68.21 | 2 | 22.1 | 0.0 | 99.4 | 3.8 |
| 1 −4 8 | 1.3612 | 68.93 | 2 | 78.6 | 0.1 | 103.8 | 4.1 |
| 3 6 9 | 1.3509 | 69.53 | 2 | 198.1 | 0.7 | 108.4 | 4.4 |

### Limits

As a test, six supercells were drawn from the harmonic phonons' own distribution of displacements, with zero-point motion. This is the rms force that the harmonic constants miss in them, as a share of the whole, at the first of 100, 300 and 600 K where it passes 40%. The test's supercell is smaller than the phonons', and has harmonic constants of its own. A large share need not shift an element's mean frequency much.

| T (K) | All atoms of S3 | S | Cl | Pd |
| --- | --- | --- | --- | --- |
| 300 | 39% | 42% | 44% | 24% |
| 600 | 50% | 53% | 57% | 30% |

Texture, absorption, anomalous scattering and diffuse scattering are left out. In S3 50% of the rms force at 600 K isn't harmonic, so its values at that temperature and above are rough. For Cl in S3 44% of the rms force isn't harmonic at 300 K, so that element's motion is rough from there. No separate long-range electric term is added to the phonons, so the splitting of longitudinal from transverse optical modes is missing at Γ and rough near it.

## Local structure and the atoms' vibrations of polymorph S3

The phonons here are calculated in the learned interatomic potential that was used for the structure search.

Total scattering and X-ray absorption fine structure see distances between atoms, blurred by vibration. Neighbours tend to move together, so the blur is less than their separate motions would give. For two atoms joined by the unit vector d, the mean square relative displacement is σ² = d·U₁·d + d·U₂·d − 2⟨(d·u₁)(d·u₂)⟩, where U is an atom's own mean square displacement and the last term is summed over all the phonons with their phases.

### Polymorph S3

The phonons are the learned potential's, from a supercell of 1836 atoms and a mesh of 10×10×4 wave vectors. Distances are those of its static structure, with no thermal expansion.

#### Near contacts

Each row is a set of contacts that symmetry makes equal, in the first shell of its two elements. Two elements are listed if their shortest distance is within 1.25 times the larger of their nearest-neighbour distances. A shell ends at the widest gap in their distances that begins within 1.35 times the shortest. σ² is in Å². The last column is the share of the two atoms' separate motion at 300 K that their moving together removes.

| Pair | Length (Å) | In the primitive cell | σ² at 20 K | σ² at 100 K | σ² at 200 K | σ² at 300 K | σ² at 450 K | σ² at 600 K | Correlation |
| --- | --- | --- | --- | --- | --- | --- | --- | --- | --- |
| S–Cl | 1.999 | 1 | 0.0019 | 0.0019 | 0.0020 | 0.0023 | 0.0029 | 0.0036 | 96% |
| S–Cl | 2.003 | 1 | 0.0019 | 0.0019 | 0.0020 | 0.0023 | 0.0029 | 0.0036 | 96% |
| S–Cl | 2.004 | 1 | 0.0019 | 0.0019 | 0.0021 | 0.0023 | 0.0029 | 0.0036 | 96% |
| S–Cl | 2.009 | 1 | 0.0020 | 0.0020 | 0.0021 | 0.0024 | 0.0030 | 0.0036 | 97% |
| S–Cl | 2.009 | 1 | 0.0020 | 0.0020 | 0.0021 | 0.0024 | 0.0029 | 0.0036 | 97% |
| S–Cl | 2.010 | 1 | 0.0020 | 0.0020 | 0.0021 | 0.0024 | 0.0030 | 0.0037 | 97% |
| S–Cl | 2.011 | 1 | 0.0020 | 0.0020 | 0.0021 | 0.0024 | 0.0030 | 0.0037 | 97% |
| S–Cl | 2.014 | 1 | 0.0020 | 0.0020 | 0.0021 | 0.0024 | 0.0030 | 0.0037 | 96% |
| S–Cl | 2.015 | 1 | 0.0020 | 0.0020 | 0.0021 | 0.0024 | 0.0030 | 0.0038 | 96% |
| S–Cl | 2.016 | 1 | 0.0020 | 0.0020 | 0.0021 | 0.0024 | 0.0030 | 0.0037 | 97% |
| S–Cl | 2.017 | 1 | 0.0020 | 0.0020 | 0.0021 | 0.0024 | 0.0031 | 0.0038 | 96% |
| S–Cl | 2.022 | 1 | 0.0020 | 0.0020 | 0.0022 | 0.0025 | 0.0031 | 0.0039 | 96% |
| Pd–S | 2.218 | 1 | 0.0020 | 0.0021 | 0.0025 | 0.0031 | 0.0042 | 0.0054 | 94% |
| Pd–S | 2.218 | 1 | 0.0020 | 0.0021 | 0.0025 | 0.0031 | 0.0042 | 0.0054 | 94% |
| Pd–S | 2.219 | 1 | 0.0020 | 0.0021 | 0.0025 | 0.0031 | 0.0042 | 0.0054 | 94% |
| Pd–S | 2.222 | 1 | 0.0021 | 0.0022 | 0.0026 | 0.0033 | 0.0046 | 0.0059 | 93% |
| Pd–S | 2.224 | 1 | 0.0020 | 0.0021 | 0.0025 | 0.0032 | 0.0043 | 0.0055 | 94% |
| Pd–S | 2.224 | 1 | 0.0020 | 0.0021 | 0.0025 | 0.0032 | 0.0043 | 0.0056 | 94% |
| Pd–Cl | 2.264 | 1 | 0.0018 | 0.0018 | 0.0021 | 0.0026 | 0.0035 | 0.0045 | 95% |
| Pd–Cl | 2.272 | 1 | 0.0018 | 0.0018 | 0.0021 | 0.0026 | 0.0035 | 0.0045 | 95% |
| Pd–Cl | 2.277 | 1 | 0.0018 | 0.0018 | 0.0021 | 0.0027 | 0.0036 | 0.0046 | 94% |
| Pd–Cl | 2.278 | 1 | 0.0018 | 0.0018 | 0.0022 | 0.0027 | 0.0036 | 0.0046 | 94% |
| Pd–Cl | 2.283 | 1 | 0.0019 | 0.0020 | 0.0023 | 0.0030 | 0.0040 | 0.0052 | 92% |
| Pd–Cl | 2.283 | 1 | 0.0018 | 0.0019 | 0.0022 | 0.0027 | 0.0037 | 0.0047 | 94% |
| Pd–Cl | 2.285 | 1 | 0.0018 | 0.0019 | 0.0022 | 0.0028 | 0.0038 | 0.0048 | 94% |
| Pd–Cl | 2.294 | 1 | 0.0020 | 0.0020 | 0.0025 | 0.0031 | 0.0043 | 0.0055 | 93% |
| Pd–Cl | 2.295 | 1 | 0.0020 | 0.0021 | 0.0025 | 0.0032 | 0.0044 | 0.0056 | 93% |
| Pd–Cl | 2.299 | 1 | 0.0020 | 0.0021 | 0.0026 | 0.0033 | 0.0045 | 0.0058 | 93% |
| Pd–Cl | 2.301 | 1 | 0.0020 | 0.0020 | 0.0025 | 0.0032 | 0.0043 | 0.0056 | 92% |
| Pd–Cl | 2.301 | 1 | 0.0020 | 0.0021 | 0.0025 | 0.0032 | 0.0044 | 0.0056 | 92% |
| Pd–Cl | 2.301 | 1 | 0.0020 | 0.0021 | 0.0025 | 0.0032 | 0.0044 | 0.0057 | 92% |
| Pd–Cl | 2.302 | 1 | 0.0020 | 0.0021 | 0.0025 | 0.0032 | 0.0044 | 0.0057 | 92% |
| Pd–Cl | 2.302 | 1 | 0.0020 | 0.0021 | 0.0025 | 0.0032 | 0.0044 | 0.0057 | 92% |
| Pd–Cl | 2.302 | 1 | 0.0020 | 0.0021 | 0.0025 | 0.0032 | 0.0044 | 0.0057 | 92% |
| Pd–Cl | 2.303 | 1 | 0.0020 | 0.0021 | 0.0026 | 0.0033 | 0.0046 | 0.0059 | 93% |
| Pd–Cl | 2.304 | 1 | 0.0020 | 0.0021 | 0.0026 | 0.0033 | 0.0046 | 0.0059 | 93% |
| Pd–Cl | 2.305 | 1 | 0.0020 | 0.0021 | 0.0026 | 0.0033 | 0.0046 | 0.0059 | 92% |
| Pd–Cl | 2.305 | 1 | 0.0020 | 0.0021 | 0.0026 | 0.0033 | 0.0045 | 0.0058 | 92% |
| Pd–Cl | 2.305 | 1 | 0.0020 | 0.0021 | 0.0026 | 0.0034 | 0.0046 | 0.0060 | 93% |
| Pd–Cl | 2.305 | 1 | 0.0020 | 0.0021 | 0.0025 | 0.0033 | 0.0045 | 0.0058 | 92% |
| Pd–Cl | 2.306 | 1 | 0.0020 | 0.0021 | 0.0026 | 0.0033 | 0.0046 | 0.0059 | 92% |
| Pd–Cl | 2.308 | 1 | 0.0021 | 0.0021 | 0.0026 | 0.0034 | 0.0046 | 0.0060 | 93% |
| Pd–Cl | 2.308 | 1 | 0.0020 | 0.0021 | 0.0026 | 0.0033 | 0.0046 | 0.0060 | 93% |
| Pd–Cl | 2.309 | 1 | 0.0021 | 0.0021 | 0.0026 | 0.0034 | 0.0047 | 0.0061 | 92% |
| Pd–Cl | 2.309 | 1 | 0.0020 | 0.0021 | 0.0026 | 0.0034 | 0.0047 | 0.0061 | 93% |
| Pd–Cl | 2.310 | 1 | 0.0021 | 0.0021 | 0.0026 | 0.0034 | 0.0047 | 0.0060 | 93% |
| Pd–Cl | 2.312 | 1 | 0.0021 | 0.0022 | 0.0027 | 0.0034 | 0.0048 | 0.0062 | 93% |
| Pd–Cl | 2.317 | 1 | 0.0021 | 0.0022 | 0.0027 | 0.0034 | 0.0047 | 0.0061 | 92% |
| Pd–Cl | 2.321 | 1 | 0.0020 | 0.0021 | 0.0026 | 0.0034 | 0.0047 | 0.0061 | 93% |
| Pd–Cl | 2.325 | 1 | 0.0020 | 0.0022 | 0.0027 | 0.0035 | 0.0048 | 0.0062 | 93% |
| Pd–Cl | 2.325 | 1 | 0.0020 | 0.0022 | 0.0027 | 0.0035 | 0.0048 | 0.0063 | 92% |
| Pd–Cl | 2.325 | 1 | 0.0020 | 0.0022 | 0.0027 | 0.0035 | 0.0048 | 0.0062 | 92% |
| Pd–Cl | 2.331 | 1 | 0.0021 | 0.0022 | 0.0027 | 0.0036 | 0.0049 | 0.0064 | 93% |
| Pd–Cl | 2.338 | 1 | 0.0021 | 0.0022 | 0.0028 | 0.0037 | 0.0052 | 0.0067 | 92% |
| Pd–Cl | 2.339 | 1 | 0.0021 | 0.0022 | 0.0028 | 0.0036 | 0.0050 | 0.0065 | 93% |
| Pd–Cl | 2.347 | 1 | 0.0022 | 0.0023 | 0.0030 | 0.0039 | 0.0054 | 0.0070 | 92% |
| Pd–Cl | 2.348 | 1 | 0.0022 | 0.0023 | 0.0030 | 0.0039 | 0.0054 | 0.0070 | 92% |
| Pd–Cl | 2.351 | 1 | 0.0022 | 0.0023 | 0.0030 | 0.0039 | 0.0055 | 0.0071 | 92% |
| Pd–Cl | 2.352 | 1 | 0.0022 | 0.0023 | 0.0030 | 0.0039 | 0.0055 | 0.0071 | 92% |
| Pd–Cl | 2.353 | 1 | 0.0022 | 0.0024 | 0.0030 | 0.0040 | 0.0056 | 0.0073 | 92% |

Where a shell is narrow, a measurement sees its thermal σ² and the static variance of its lengths added together. By kind, and split at any gap of over 0.2 Å, these are:

| Pair | Contacts in the primitive cell | Mean length (Å) | Static variance (Å²) | Thermal σ² at 20 K (Å²) | At 300 K | Range of lengths (Å) | Range of σ² at 300 K |
| --- | --- | --- | --- | --- | --- | --- | --- |
| S–Cl | 12 | 2.011 | 0.0000 | 0.0020 | 0.0024 | 1.999 to 2.022 | 0.0023 to 0.0025 |
| Pd–S | 6 | 2.221 | 0.0000 | 0.0020 | 0.0032 | 2.218 to 2.224 | 0.0031 to 0.0033 |
| Pd–Cl | 42 | 2.310 | 0.0005 | 0.0020 | 0.0033 | 2.264 to 2.353 | 0.0026 to 0.0040 |

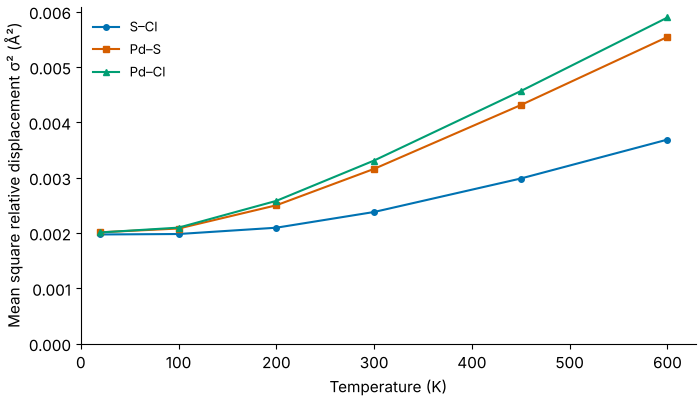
The mean σ² of each kind of near contact in S3. A stiff bond has a small value that rises slowly.

#### Pair distribution

Every pair within 13.5 Å adds a Gaussian of variance σ² at its distance. With ρᵢⱼ(r) the pairs of two elements per Å and per atom, each counted from both of its atoms, ρ the atoms per Å³ and w an element's weight, G(r) = Σ wᵢ·wⱼ·ρᵢⱼ(r)/(⟨w⟩²·r) − 4πr·ρ. Here ρ = 1/24.485. For X-rays w is taken as the atomic number, and for neutrons it is the natural element's scattering length in pymatgen's table. At 300 K, in 1/Å²:

| r (Å) | X-rays | neutrons |
| --- | --- | --- |
| 1.20 | −0.62 | −0.62 |
| 1.30 | −0.67 | −0.67 |
| 1.40 | −0.72 | −0.72 |
| 1.50 | −0.77 | −0.77 |
| 1.60 | −0.82 | −0.82 |
| 1.70 | −0.87 | −0.87 |
| 1.80 | −0.92 | −0.92 |
| 1.90 | −0.90 | −0.91 |
| 2.00 | −0.15 | −0.28 |
| 2.10 | −0.80 | −0.91 |
| 2.20 | 1.11 | −0.14 |
| 2.30 | 5.45 | 2.75 |
| 2.40 | 0.77 | −0.01 |
| 2.50 | −1.21 | −1.24 |
| 2.60 | −1.33 | −1.32 |
| 2.70 | −1.35 | −1.34 |
| 2.80 | −1.32 | −1.29 |
| 2.90 | −1.24 | −1.16 |
| 3.00 | −0.98 | −0.65 |
| 3.10 | −0.29 | 0.55 |
| 3.20 | 0.50 | 1.71 |
| 3.30 | 0.88 | 2.13 |
| 3.40 | 1.14 | 1.85 |
| 3.50 | 1.59 | 1.36 |
| 3.60 | 2.01 | 0.99 |
| 3.70 | 1.74 | 0.66 |
| 3.80 | 0.47 | 0.23 |
| 3.90 | −0.57 | −0.13 |
| 4.00 | −0.92 | −0.33 |
| 4.10 | −0.97 | −0.42 |
| 4.20 | −0.92 | −0.43 |
| 4.30 | −0.81 | −0.39 |
| 4.40 | −0.68 | −0.33 |
| 4.50 | −0.48 | 0.06 |
| 4.60 | −0.34 | 0.63 |
| 4.70 | −0.65 | −0.05 |
| 4.80 | −0.70 | −0.44 |
| 4.90 | −0.53 | −0.44 |
| 5.00 | −0.29 | −0.36 |
| 5.10 | −0.06 | −0.23 |
| 5.20 | 0.08 | −0.13 |
| 5.30 | 0.15 | −0.13 |
| 5.40 | 0.19 | −0.21 |
| 5.50 | 0.33 | −0.22 |
| 5.60 | 0.52 | −0.13 |
| 5.70 | 0.41 | −0.13 |
| 5.80 | −0.08 | −0.32 |
| 5.90 | −0.54 | −0.47 |
| 6.00 | −0.64 | −0.42 |
| 6.10 | −0.45 | −0.23 |
| 6.20 | −0.18 | −0.01 |
| 6.30 | 0.03 | 0.12 |
| 6.40 | 0.22 | 0.16 |
| 6.50 | 0.39 | 0.23 |
| 6.60 | 0.45 | 0.33 |
| 6.70 | 0.39 | 0.41 |
| 6.80 | 0.26 | 0.43 |
| 6.90 | 0.13 | 0.40 |
| 7.00 | 0.03 | 0.35 |
| 7.10 | −0.01 | 0.29 |
| 7.20 | 0.05 | 0.26 |
| 7.30 | 0.17 | 0.26 |
| 7.40 | 0.20 | 0.24 |
| 7.50 | 0.10 | 0.16 |
| 7.60 | −0.02 | 0.04 |
| 7.70 | −0.05 | −0.07 |
| 7.80 | −0.08 | −0.18 |
| 7.90 | −0.20 | −0.30 |
| 8.00 | −0.35 | −0.39 |

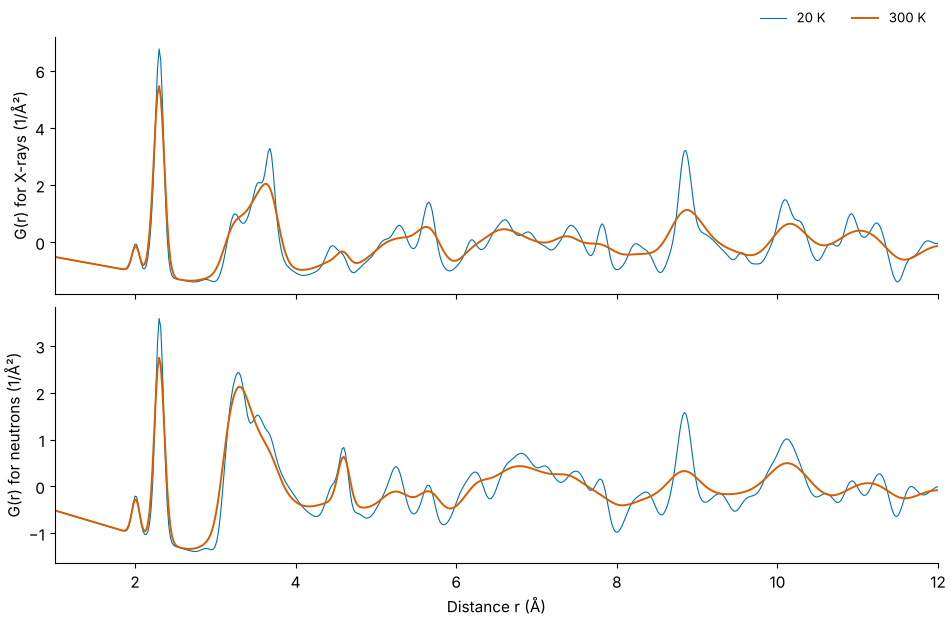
The reduced pair distribution function of S3 at 20 and 300 K, weighted for X-rays and for neutrons. The peaks' widths come from harmonic vibration alone, with no instrument's blur.

#### Kinetic energies and isotopes

An atom's kinetic energy K is half of its share of every mode's energy, and its mean force constant is its mass times its mean square angular frequency. K exceeds the classical 3kT/2 by an amount that, when hot, goes as the force constant over the mass, so among one element's sites the stiffest draws the heavy isotopes most. Modes too soft to count elsewhere are given their classical energy here. For a nominal isotope one unit heavier than the element's mean mass m, whether or not it has one, ln β = (K/kT − 3/2)/(m + 1), to first order in the mass. For the first site below at 300 K that is (48.275/25.852 − 1.5)/(32.06 + 1) = 11.11×10⁻³. Between two phases at equilibrium the difference of their 1000 ln β is the vibrational part of the fractionation, per thousand. In the heaviest elements the nucleus's size matters more.

| Element | Atoms | Nearest neighbour (Å) | K at 20 K (meV) | K at 300 K | K at 600 K | Force constant (N/m) | 1000 ln β at 300 K | At 600 K |
| --- | --- | --- | --- | --- | --- | --- | --- | --- |
| S | 1 | 2.004 | 30.642 | 48.275 | 82.580 | 261 | 11.11 | 2.94 |
| S | 1 | 1.999 | 30.545 | 48.293 | 82.594 | 261 | 11.13 | 2.95 |
| S | 1 | 2.003 | 30.742 | 48.257 | 82.567 | 260 | 11.09 | 2.93 |
| S | 1 | 2.009 | 30.752 | 48.300 | 82.591 | 261 | 11.14 | 2.95 |
| S | 1 | 2.010 | 30.716 | 48.267 | 82.572 | 260 | 11.10 | 2.93 |
| S | 1 | 2.009 | 30.700 | 48.274 | 82.575 | 260 | 11.11 | 2.94 |
| Cl | 1 | 1.999 | 16.436 | 42.563 | 79.550 | 114 | 4.02 | 1.06 |
| Cl | 1 | 2.272 | 16.024 | 41.841 | 79.131 | 89 | 3.25 | 0.84 |
| Cl | 1 | 2.011 | 15.721 | 42.452 | 79.491 | 111 | 3.90 | 1.03 |
| Cl | 1 | 2.016 | 15.545 | 42.379 | 79.452 | 109 | 3.82 | 1.01 |
| Cl | 1 | 2.295 | 21.292 | 43.211 | 79.828 | 129 | 4.70 | 1.21 |
| Cl | 1 | 2.299 | 21.070 | 43.112 | 79.775 | 126 | 4.60 | 1.18 |
| Cl | 1 | 2.264 | 15.640 | 41.714 | 79.065 | 86 | 3.12 | 0.80 |
| Cl | 1 | 2.004 | 15.748 | 42.458 | 79.496 | 111 | 3.91 | 1.03 |
| Cl | 1 | 2.283 | 21.047 | 43.331 | 79.895 | 133 | 4.83 | 1.24 |
| Cl | 1 | 2.294 | 20.319 | 43.078 | 79.763 | 125 | 4.56 | 1.17 |
| Cl | 1 | 2.301 | 20.043 | 42.924 | 79.681 | 120 | 4.40 | 1.13 |
| Cl | 1 | 2.305 | 20.207 | 43.043 | 79.744 | 124 | 4.53 | 1.16 |
| Cl | 1 | 2.009 | 15.619 | 42.393 | 79.460 | 109 | 3.84 | 1.01 |
| Cl | 1 | 2.278 | 16.021 | 41.786 | 79.101 | 88 | 3.19 | 0.82 |
| Cl | 1 | 2.014 | 16.003 | 42.460 | 79.493 | 111 | 3.91 | 1.03 |
| Cl | 1 | 2.022 | 16.590 | 42.451 | 79.480 | 110 | 3.90 | 1.02 |
| Cl | 1 | 2.305 | 21.024 | 43.087 | 79.762 | 125 | 4.57 | 1.17 |
| Cl | 1 | 2.304 | 20.849 | 43.072 | 79.756 | 125 | 4.56 | 1.17 |
| Cl | 1 | 2.285 | 15.685 | 41.632 | 79.020 | 83 | 3.03 | 0.78 |
| Cl | 1 | 2.003 | 15.686 | 42.473 | 79.506 | 112 | 3.92 | 1.03 |
| Cl | 1 | 2.302 | 20.461 | 42.965 | 79.699 | 121 | 4.44 | 1.14 |
| Cl | 1 | 2.302 | 20.375 | 43.083 | 79.765 | 125 | 4.57 | 1.17 |
| Cl | 1 | 2.301 | 20.344 | 42.936 | 79.685 | 121 | 4.41 | 1.13 |
| Cl | 1 | 2.317 | 19.978 | 42.841 | 79.636 | 118 | 4.31 | 1.10 |
| Cl | 1 | 2.009 | 15.706 | 42.436 | 79.482 | 110 | 3.88 | 1.02 |
| Cl | 1 | 2.277 | 15.942 | 41.779 | 79.098 | 88 | 3.18 | 0.82 |
| Cl | 1 | 2.017 | 16.123 | 42.435 | 79.477 | 110 | 3.88 | 1.02 |
| Cl | 1 | 2.015 | 16.042 | 42.452 | 79.488 | 111 | 3.90 | 1.02 |
| Cl | 1 | 2.303 | 20.768 | 43.056 | 79.747 | 124 | 4.54 | 1.16 |
| Cl | 1 | 2.308 | 20.680 | 43.027 | 79.732 | 123 | 4.51 | 1.15 |
| Cl | 1 | 2.283 | 15.698 | 41.672 | 79.041 | 84 | 3.07 | 0.79 |
| Cl | 1 | 2.010 | 15.570 | 42.377 | 79.451 | 109 | 3.82 | 1.01 |
| Cl | 1 | 2.301 | 20.455 | 42.958 | 79.696 | 121 | 4.44 | 1.14 |
| Cl | 1 | 2.306 | 20.406 | 43.064 | 79.755 | 125 | 4.55 | 1.17 |
| Cl | 1 | 2.302 | 20.316 | 42.911 | 79.672 | 120 | 4.39 | 1.12 |
| Cl | 1 | 2.305 | 20.343 | 43.056 | 79.750 | 124 | 4.54 | 1.16 |
| Pd | 1 | 2.222 | 15.246 | 41.616 | 79.013 | 248 | 1.02 | 0.26 |
| Pd | 1 | 2.224 | 15.485 | 41.713 | 79.064 | 257 | 1.06 | 0.27 |
| Pd | 1 | 2.294 | 15.091 | 41.547 | 78.976 | 242 | 1.00 | 0.26 |
| Pd | 1 | 2.283 | 15.116 | 41.579 | 78.994 | 245 | 1.01 | 0.26 |
| Pd | 1 | 2.218 | 15.187 | 41.612 | 79.011 | 248 | 1.02 | 0.26 |
| Pd | 1 | 2.224 | 15.176 | 41.596 | 79.003 | 246 | 1.01 | 0.26 |
| Pd | 1 | 2.302 | 15.214 | 41.569 | 78.987 | 244 | 1.00 | 0.26 |
| Pd | 1 | 2.301 | 15.006 | 41.529 | 78.967 | 240 | 0.99 | 0.25 |
| Pd | 1 | 2.218 | 15.218 | 41.624 | 79.018 | 249 | 1.02 | 0.26 |
| Pd | 1 | 2.219 | 15.269 | 41.642 | 79.027 | 251 | 1.03 | 0.26 |
| Pd | 1 | 2.295 | 15.188 | 41.566 | 78.986 | 243 | 1.00 | 0.26 |
| Pd | 1 | 2.301 | 15.013 | 41.535 | 78.970 | 241 | 0.99 | 0.25 |

### Limits

As a test, six supercells were drawn from the harmonic phonons' own distribution of displacements, with zero-point motion. This is the rms force that the harmonic constants miss in them, as a share of the whole, at the first of 100, 300 and 600 K where it passes 40%. The test's supercell is smaller than the phonons', and has harmonic constants of its own. A large share need not shift an element's mean frequency much.

| T (K) | All atoms of S3 | S | Cl | Pd |
| --- | --- | --- | --- | --- |
| 300 | 39% | 42% | 44% | 24% |
| 600 | 50% | 53% | 57% | 30% |

The motion is harmonic, so the peaks are symmetric. These values have no error bar of their own. In S3 50% of the rms force at 600 K isn't harmonic, so its values at that temperature and above are rough. For Cl in S3 44% of the rms force isn't harmonic at 300 K, so that element's motion is rough from there. No separate long-range electric term is added to the phonons, so the splitting of longitudinal from transverse optical modes is missing at Γ and rough near it.

## Optical properties of Pd2SCl6 in polymorph S3

It is one ordered structure, in space group P1.

#### Set-up

The cell has 54 atoms, and these vectors in Å, which fix the axes x, y and z and all fractional coordinates: a₁ = (7.8260, -0.0004, -0.0162); a₂ = (3.8575, 7.9180, -0.0268); a₃ = (1.5891, 3.5472, 21.3488). The ground state is that of r²SCAN+rVV10 in VASP, at 600 eV on a 3×2×1 mesh, with 504 valence electrons.

```
       N       E                     dE             d eps       ncg     rms          rms(c)
DAV:   1    -0.536541181799E+03   -0.53654E+03   -0.10330E+01  2608   0.110E+01    0.510E+00
DAV:   2    -0.536570309932E+03   -0.29128E-01   -0.91963E-01  4176   0.450E+00    0.364E+00
DAV:   3    -0.536573348874E+03   -0.30389E-02   -0.68602E-02  3704   0.171E+00    0.227E+00
DAV:   4    -0.536576987042E+03   -0.36382E-02   -0.45894E-02  3888   0.918E-01    0.349E-01
DAV:   5    -0.536576643401E+03    0.34364E-03   -0.56150E-03  3696   0.523E-01    0.176E-01
DAV:   6    -0.536576597141E+03    0.46260E-04   -0.92666E-04  3840   0.160E-01    0.103E-01
DAV:   7    -0.536576631747E+03   -0.34606E-04   -0.32546E-04  3448   0.548E-02    0.506E-02
DAV:   8    -0.536576632950E+03   -0.12028E-05   -0.21902E-05  1656   0.299E-02
   1 F= -.53657663E+03 E0= -.53657663E+03  d E =-.974082E-25
```

Its density was then held while many empty bands were found on other meshes. ε₂ is the sum of the squared dipoles of all the vertical transitions at each energy, broadened by Gaussians of 0.1 eV, since tetrahedra need too much memory in so large a cell. This treats electrons and holes as independent, so it has no excitons, no local fields and no transitions that need a phonon. These are the optical run's main settings.

```
ENCUT = 600
NBANDS = 616
ISMEAR = 0
SIGMA = 0.1
METAGGA = R2SCAN
LUSE_VDW = True
BPARAM = 11.95
CPARAM = 0.0093
ICHARG = 11
LOPTICS = True
OMEGAMAX = 120
NEDOS = 12001
CSHIFT = 1e-06
```

#### Convergence

On the 3×2×1 mesh VASP's real part begins with the static tensor:

```
  frequency dependent      REAL DIELECTRIC FUNCTION (independent particle, no local field effects) density-density
     E(ev)        X           Y           Z
    0.000000    5.354173    5.525872    5.777483
```

On the 4×3×1 mesh VASP's real part begins with the static tensor:

```
  frequency dependent      REAL DIELECTRIC FUNCTION (independent particle, no local field effects) density-density
     E(ev)        X           Y           Z
    0.000000    5.347432    5.531142    5.775529
```

| Mesh | Distinct points | Bands | Complete to (eV) | Least direct gap (eV) | ε₁(0) along x | Along y | Along z | Mean |
| --- | --- | --- | --- | --- | --- | --- | --- | --- |
| 3×2×1 | 4 | 624 | 23.21 | 1.434 | 5.353 | 5.524 | 5.776 | 5.551 |
| 4×3×1 | 7 | 624 | 23.19 | 1.427 | 5.346 | 5.529 | 5.774 | 5.550 |

A run is complete up to its top band's lowest level, measured from the valence top. VASP rounds the number of bands up to suit its processors, so two meshes can have unlike numbers. The finer mesh is the one used from here on. As a check, the static limit was also summed directly from the dipoles at the mesh's points, as ε = 1 + (8π e²/V) Σ w r²/ΔE, where r² is the squared dipole as a mean over x, y and z, with e² = 14.400 eV Å, V = 1323.67 Å³ and w each point's weight with its spins. That gives 5.550, against 5.551 from VASP. Up to 21 eV, where both runs are complete, this sum is 5.494 on the coarser mesh and 5.493 on the finer. The table shows how this sum and the oscillator strengths build up with the transitions' energy.

| Up to (eV) | ε₁(0) so far | Electrons' worth of strength |
| --- | --- | --- |
| 2 | 1.197 | 0.62 |
| 3 | 2.059 | 5.96 |
| 4 | 2.811 | 14.58 |
| 5 | 3.323 | 24.50 |
| 6 | 3.641 | 33.51 |
| 7 | 3.847 | 41.94 |
| 8 | 4.018 | 51.15 |
| 9 | 4.191 | 63.16 |
| 10 | 4.421 | 83.23 |
| 12 | 4.788 | 125.98 |
| 14 | 5.085 | 173.75 |
| 16 | 5.287 | 217.04 |
| 18 | 5.406 | 249.87 |
| 20 | 5.472 | 272.33 |
| 22 | 5.510 | 288.38 |
| 24 | 5.532 | 299.64 |
| 26 | 5.541 | 304.92 |
| 28 | 5.544 | 306.90 |
| 30 | 5.545 | 307.45 |
| all | 5.550 | 321.91 |

A complete set of bands would give about the cell's 504 electrons, so 182 are missing, all in transitions above 23.19 eV. One electron's strength at the energy ΔE adds (4π e² ħ²/mV)/ΔE² = 1.04 eV²/ΔE² to the static permittivity. So the permittivity here is too low, by at most 182 × 1.04/23.19² = 0.35, and by less as far as those transitions lie higher.

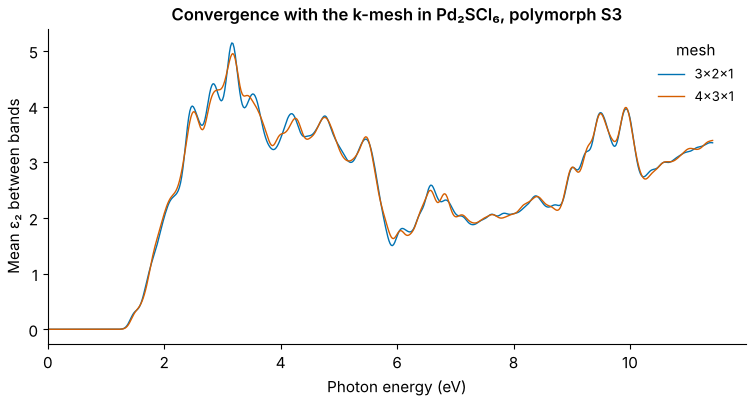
The mean ε₂ of transitions between bands on each k-mesh, as calculated, with no shift and no further smoothing.

#### The gap

The band edges were sought on the finer mesh and in a further run at the held density, at Γ and at the band edges' own points. These are VASP's levels in eV round the gap, where the edges and the least direct gap lie.

```
 k-point     2 :       0.2500    0.3333    0.0000
  band No.  band energies     occupation
    251       1.8185      2.00000
    252       1.8492      2.00000
    253       3.2819      0.00000
    254       3.3427      0.00000
 k-point     3 :       0.5000    0.0000    0.0000
  band No.  band energies     occupation
    251       1.7323      2.00000
    252       1.7707      2.00000
    253       3.2223      0.00000
    254       3.2683      0.00000
 k-point     1 :       0.2500    0.0000    0.0000
  band No.  band energies     occupation
    251       1.7740      2.00000
    252       1.8165      2.00000
    253       3.2436      0.00000
    254       3.3021      0.00000
```

So r²SCAN+rVV10 has the valence top at (0.25, 0.333, 0) and the conduction bottom at (0.5, 0, 0), and its gap is 3.2223 − 1.8492 = 1.373 eV. The least direct gap is 1.427 eV, at (0.25, 0, 0).

A semilocal functional tends to make gaps too narrow, so the levels were calculated again in the hybrid HSE06. A gap needs fewer k-points than a spectrum does. It was run at 500 eV on a 3×2×1 mesh, with the band edges' own points added at no weight where the mesh lacks them. r²SCAN was run first with the same settings and no rVV10, to give the starting orbitals and a gap to compare with.

```
 k-point     5 :       0.2500    0.3333    0.0000
  band No.  band energies     occupation
    251       1.8288      2.00000
    252       1.8594      2.00000
    253       3.2983      0.00000
    254       3.3584      0.00000
 k-point     6 :       0.5000    0.0000    0.0000
  band No.  band energies     occupation
    251       1.7432      2.00000
    252       1.7814      2.00000
    253       3.2391      0.00000
    254       3.2849      0.00000
```

Its gap is 3.2391 − 1.8594 = 1.380 eV, and its least direct gap among these few points 1.439 eV. The hybrid then took these settings and cycles.

```
ENCUT = 500
NBANDS = 280
GGA = PE
LHFCALC = True
HFSCREEN = 0.20787
PRECFOCK = Fast
```

```
       N       E                     dE             d eps       ncg     rms          rms(c)
DAV:   1    -0.188281448487E+03   -0.18828E+03   -0.64224E+00  4624   0.130E+01    0.555E+00
DAV:   2    -0.188524205085E+03   -0.24276E+00   -0.13670E+00  5232   0.445E+00    0.454E+00
DAV:   3    -0.188527743165E+03   -0.35381E-02   -0.92990E-02  5648   0.984E-01    0.421E+00
DAV:   4    -0.188520510095E+03    0.72331E-02   -0.10463E-02  4320   0.451E-01    0.320E+00
DAV:   5    -0.188516037719E+03    0.44724E-02   -0.15835E-03  1824   0.293E-01    0.244E+00
DAV:   6    -0.188513837521E+03    0.22002E-02   -0.29169E-03  2016   0.210E-01    0.184E+00
DAV:   7    -0.188512958461E+03    0.87906E-03   -0.23320E-03  2096   0.210E-01    0.138E+00
DAV:   8    -0.188512536881E+03    0.42158E-03   -0.10263E-03  1824   0.188E-01
   1 F= -.18851254E+03 E0= -.18851254E+03  d E =-.631831E-13
```

These are its levels at every point that was run.

```
 k-point     1 :       0.0000    0.0000    0.0000
  band No.  band energies     occupation
    251       1.0302      2.00000
    252       1.0765      2.00000
    253       3.7552      0.00000
    254       3.8145      0.00000
 k-point     2 :       0.3333    0.0000    0.0000
  band No.  band energies     occupation
    251       1.0062      2.00000
    252       1.0528      2.00000
    253       3.7162      0.00000
    254       3.7769      0.00000
 k-point     3 :       0.0000    0.5000    0.0000
  band No.  band energies     occupation
    251       1.0420      2.00000
    252       1.0603      2.00000
    253       3.8297      0.00000
    254       3.8634      0.00000
 k-point     4 :       0.3333    0.5000    0.0000
  band No.  band energies     occupation
    251       1.0656      2.00000
    252       1.0982      2.00000
    253       3.8145      0.00000
    254       3.8477      0.00000
 k-point     5 :       0.2500    0.3333    0.0000
  band No.  band energies     occupation
    251       1.0674      2.00000
    252       1.1056      2.00000
    253       3.7811      0.00000
    254       3.8385      0.00000
 k-point     6 :       0.5000    0.0000    0.0000
  band No.  band energies     occupation
    251       0.9799      2.00000
    252       1.0193      2.00000
    253       3.6988      0.00000
    254       3.7586      0.00000
```

The valence top lies at (0.25, 0.333, 0) and the conduction bottom at (0.5, 0, 0), so the gap is 3.6988 − 1.1056 = 2.593 eV. Among these points the least direct gap is 2.663 eV, at (0.333, 0, 0). At the same settings the hybrid thus changes the gap by +1.214 eV. Those settings, with no rVV10, a lower cutoff and fewer points, take the gap from r²SCAN+rVV10's 1.373 to 1.380 eV, which no error bar here covers. Against the gap of the spectrum's own bands, HSE06's lies 2.5932 − 1.3731 = 1.2201 eV higher. Moving all their empty levels up by that puts their least direct gap at 1.427 + 1.220 = 2.65 eV.

For an error bar both were run again on a 2×2×1 mesh. First r²SCAN, then HSE06:

```
 k-point     4 :       0.5000    0.5000    0.0000
  band No.  band energies     occupation
    251       1.8501      2.00000
    252       1.8742      2.00000
    253       3.3303      0.00000
    254       3.3699      0.00000
 k-point     2 :       0.5000    0.0000    0.0000
  band No.  band energies     occupation
    251       1.7423      2.00000
    252       1.7806      2.00000
    253       3.2413      0.00000
    254       3.2868      0.00000
```

```
 k-point     4 :       0.5000    0.5000    0.0000
  band No.  band energies     occupation
    251       1.0845      2.00000
    252       1.1184      2.00000
    253       3.8145      0.00000
    254       3.8473      0.00000
 k-point     2 :       0.5000    0.0000    0.0000
  band No.  band energies     occupation
    251       0.9792      2.00000
    252       1.0185      2.00000
    253       3.6997      0.00000
    254       3.7594      0.00000
```

Here the gaps are 3.2413 − 1.8742 = 1.367 eV and 3.6997 − 1.1184 = 2.581 eV, so the hybrid's change is +1.214 eV. HSE06's gaps on the two meshes differ by |2.5932 − 2.5813| = 0.0119 eV.

Heavy atoms' orbitals make up part of the band edges, so r²SCAN was also run with spinors and spin–orbit coupling, self-consistently on a 2×2×1 mesh with the band edges' own points added. Without the coupling it gave edges that are already printed above. These are the edges with it, where each level holds one electron.

```
 k-point     4 :       0.5000    0.5000    0.0000
  band No.  band energies     occupation
    501       1.8775      1.00000
    502       1.8775      1.00000
    503       1.9011      1.00000
    504       1.9011      1.00000
    505       3.3331      0.00000
    506       3.3331      0.00000
    507       3.3705      0.00000
    508       3.3705      0.00000
 k-point     2 :       0.5000    0.0000    0.0000
  band No.  band energies     occupation
    501       1.7769      1.00000
    502       1.7769      1.00000
    503       1.8112      1.00000
    504       1.8112      1.00000
    505       3.2439      0.00000
    506       3.2439      0.00000
    507       3.2893      0.00000
    508       3.2893      0.00000
```

The gap goes from 3.2413 − 1.8742 = 1.367 eV to 3.2439 − 1.9011 = 1.343 eV, a change of -0.024 eV. Added to HSE06's gap, that gives 2.57 eV. The spectrum below leaves the coupling out.

#### Which transitions are allowed

A transition's oscillator strength along an axis is f = ΔE |r|² / (ħ²/2m), with r the dipole between its two states, read from VASP's file WAVEDER. It is added up over degenerate levels, for one spin. ħ²/2m is 3.810 eV Å². Here and below, physical constants are CODATA's. V1 is the highest filled band and C1 the lowest empty one. Here a transition counts as allowed if f reaches 0.05 along some axis, as forbidden if it stays under 0.001, and as weak in between. These are the lowest at the points of the further run, among those from at most the 11 highest filled bands to at most the 7 lowest empty ones, with r²SCAN+rVV10's own energies.

At (0.25, 0, 0):

| ΔE (eV) | From | To | r² along x, y, z (Å²) | f along x | f along y | f along z | Kind |
| --- | --- | --- | --- | --- | --- | --- | --- |
| 1.427 | V1 (Pd d 72% and Cl p 22%) | C1 (Pd d 67% and Cl p 28%) | 0.0116, 0.0203, 0.0063 | 0.0043 | 0.0076 | 0.0024 | weak |
| 1.470 | V2 (Pd d 73% and Cl p 22%) | C1 (Pd d 67% and Cl p 28%) | 0.0079, 0.0316, 0.0050 | 0.0030 | 0.0122 | 0.0019 | weak |
| 1.486 | V1 (Pd d 72% and Cl p 22%) | C2 (Pd d 68% and Cl p 28%) | 0.0185, 0.0323, 0.0005 | 0.0072 | 0.0126 | 0.0002 | weak |
| 1.528 | V2 (Pd d 73% and Cl p 22%) | C2 (Pd d 68% and Cl p 28%) | 0.0061, 0.0602, 0.0001 | 0.0024 | 0.0241 | 0.0000 | weak |
| 1.542 | V1 (Pd d 72% and Cl p 22%) | C3 (Pd d 68% and Cl p 27%) | 0.0029, 0.0006, 0.0105 | 0.0012 | 0.0003 | 0.0042 | weak |
| 1.548 | V3 (Pd d 66% and Cl p 31%) | C1 (Pd d 67% and Cl p 28%) | 0.0002, 0.0097, 0.0004 | 0.0001 | 0.0039 | 0.0001 | weak |
| 1.584 | V2 (Pd d 73% and Cl p 22%) | C3 (Pd d 68% and Cl p 27%) | 0.0005, 0.0006, 0.0015 | 0.0002 | 0.0003 | 0.0006 | forbidden |
| 1.592 | V1 (Pd d 72% and Cl p 22%) | C4 (Pd d 67% and Cl p 27%) | 0.0258, 0.0045, 0.0031 | 0.0108 | 0.0019 | 0.0013 | weak |
| 1.607 | V3 (Pd d 66% and Cl p 31%) | C2 (Pd d 68% and Cl p 28%) | 0.0031, 0.0342, 0.0064 | 0.0013 | 0.0144 | 0.0027 | weak |
| 1.620 | V4 (Pd d 67% and Cl p 30%) | C1 (Pd d 67% and Cl p 28%) | 0.0076, 0.0131, 0.0298 | 0.0032 | 0.0056 | 0.0126 | weak |
| 1.633 | V1 (Pd d 72% and Cl p 22%) | C5 (Pd d 67% and Cl p 28%) | 0.0035, 0.0085, 0.0014 | 0.0015 | 0.0037 | 0.0006 | weak |
| 1.635 | V2 (Pd d 73% and Cl p 22%) | C4 (Pd d 67% and Cl p 27%) | 0.0095, 0.0002, 0.0181 | 0.0041 | 0.0001 | 0.0078 | weak |

At (0.25, 0.333, 0):

| ΔE (eV) | From | To | r² along x, y, z (Å²) | f along x | f along y | f along z | Kind |
| --- | --- | --- | --- | --- | --- | --- | --- |
| 1.433 | V1 (Pd d 72% and Cl p 22%) | C1 (Pd d 68% and Cl p 29%) | 0.0012, 0.0074, 0.0001 | 0.0004 | 0.0028 | 0.0000 | weak |
| 1.463 | V2 (Pd d 74% and Cl p 22%) | C1 (Pd d 68% and Cl p 29%) | 0.0021, 0.0116, 0.0007 | 0.0008 | 0.0045 | 0.0003 | weak |
| 1.493 | V1 (Pd d 72% and Cl p 22%) | C2 (Pd d 69% and Cl p 28%) | 0.0005, 0.0023, 0.0001 | 0.0002 | 0.0009 | 0.0001 | forbidden |
| 1.524 | V2 (Pd d 74% and Cl p 22%) | C2 (Pd d 69% and Cl p 28%) | 0.0060, 0.0043, 0.0011 | 0.0024 | 0.0017 | 0.0004 | weak |
| 1.586 | V1 (Pd d 72% and Cl p 22%) | C3 (Pd d 67% and Cl p 29%) | 0.0011, 0.0019, 0.0035 | 0.0005 | 0.0008 | 0.0015 | weak |
| 1.607 | V3 (Pd d 72% and Cl p 23%) | C1 (Pd d 68% and Cl p 29%) | 0.0033, 0.0215, 0.0079 | 0.0014 | 0.0091 | 0.0033 | weak |
| 1.617 | V2 (Pd d 74% and Cl p 22%) | C3 (Pd d 67% and Cl p 29%) | 0.0034, 0.0121, 0.0040 | 0.0014 | 0.0051 | 0.0017 | weak |
| 1.635 | V4 (Pd d 65% and Cl p 33%) | C1 (Pd d 68% and Cl p 29%) | 0.0229, 0.0030, 0.0016 | 0.0098 | 0.0013 | 0.0007 | weak |
| 1.653 | V1 (Pd d 72% and Cl p 22%) | C4 (Pd d 67% and Cl p 28%) | 0.0055, 0.0023, 0.0012 | 0.0024 | 0.0010 | 0.0005 | weak |
| 1.661 | V1 (Pd d 72% and Cl p 22%) | C5 (Pd d 67% and Cl p 29%) | 0.0083, 0.0139, 0.0006 | 0.0036 | 0.0061 | 0.0003 | weak |
| 1.665 | V5 (Pd d 66% and Cl p 31%) | C1 (Pd d 68% and Cl p 29%) | 0.0049, 0.0046, 0.0108 | 0.0021 | 0.0020 | 0.0047 | weak |
| 1.668 | V3 (Pd d 72% and Cl p 23%) | C2 (Pd d 69% and Cl p 28%) | 0.0009, 0.0021, 0.0050 | 0.0004 | 0.0009 | 0.0022 | weak |

At (0.5, 0, 0):

| ΔE (eV) | From | To | r² along x, y, z (Å²) | f along x | f along y | f along z | Kind |
| --- | --- | --- | --- | --- | --- | --- | --- |
| 1.452 | V1 (Pd d 74% and Cl p 21%) | C1 (Pd d 67% and Cl p 27%) | 0.0086, 0.0849, 0.0100 | 0.0033 | 0.0323 | 0.0038 | weak |
| 1.490 | V2 (Pd d 74% and Cl p 22%) | C1 (Pd d 67% and Cl p 27%) | 0.0322, 0.2590, 0.0000 | 0.0126 | 0.1013 | 0.0000 | allowed |
| 1.498 | V1 (Pd d 74% and Cl p 21%) | C2 (Pd d 67% and Cl p 28%) | 0.0324, 0.1852, 0.0079 | 0.0127 | 0.0728 | 0.0031 | allowed |
| 1.536 | V2 (Pd d 74% and Cl p 22%) | C2 (Pd d 67% and Cl p 28%) | 0.0066, 0.0978, 0.0045 | 0.0027 | 0.0394 | 0.0018 | weak |
| 1.553 | V1 (Pd d 74% and Cl p 21%) | C3 (Pd d 69% and Cl p 27%) | 0.0000, 0.0101, 0.0013 | 0.0000 | 0.0041 | 0.0005 | weak |
| 1.564 | V3 (Pd d 66% and Cl p 33%) | C1 (Pd d 67% and Cl p 27%) | 0.0002, 0.0082, 0.0023 | 0.0001 | 0.0034 | 0.0009 | weak |
| 1.591 | V2 (Pd d 74% and Cl p 22%) | C3 (Pd d 69% and Cl p 27%) | 0.0068, 0.0173, 0.0060 | 0.0029 | 0.0072 | 0.0025 | weak |
| 1.610 | V3 (Pd d 66% and Cl p 33%) | C2 (Pd d 67% and Cl p 28%) | 0.0001, 0.0047, 0.0028 | 0.0001 | 0.0020 | 0.0012 | weak |
| 1.634 | V4 (Pd d 76% and Cl p 19%) | C1 (Pd d 67% and Cl p 27%) | 0.0041, 0.0126, 0.0016 | 0.0018 | 0.0054 | 0.0007 | weak |
| 1.647 | V1 (Pd d 74% and Cl p 21%) | C4 (Pd d 68% and Cl p 28%) | 0.0001, 0.0178, 0.0170 | 0.0001 | 0.0077 | 0.0073 | weak |
| 1.650 | V5 (Pd d 65% and Cl p 33%) | C1 (Pd d 67% and Cl p 27%) | 0.0000, 0.0563, 0.0113 | 0.0000 | 0.0244 | 0.0049 | weak |
| 1.665 | V3 (Pd d 66% and Cl p 33%) | C3 (Pd d 69% and Cl p 27%) | 0.0208, 0.0050, 0.0018 | 0.0091 | 0.0022 | 0.0008 | weak |

At Γ:

| ΔE (eV) | From | To | r² along x, y, z (Å²) | f along x | f along y | f along z | Kind |
| --- | --- | --- | --- | --- | --- | --- | --- |
| 1.451 | V1 (Pd d 71% and Cl p 23%) | C1 (Pd d 67% and Cl p 29%) | 0.0005, 0.0031, 0.0009 | 0.0002 | 0.0012 | 0.0003 | weak |
| 1.493 | V2 (Pd d 72% and Cl p 22%) | C1 (Pd d 67% and Cl p 29%) | 0.0007, 0.0001, 0.0051 | 0.0003 | 0.0000 | 0.0020 | weak |
| 1.511 | V1 (Pd d 71% and Cl p 23%) | C2 (Pd d 67% and Cl p 29%) | 0.0006, 0.0003, 0.0000 | 0.0002 | 0.0001 | 0.0000 | forbidden |
| 1.554 | V2 (Pd d 72% and Cl p 22%) | C2 (Pd d 67% and Cl p 29%) | 0.0006, 0.0062, 0.0035 | 0.0003 | 0.0025 | 0.0014 | weak |
| 1.560 | V1 (Pd d 71% and Cl p 23%) | C3 (Pd d 67% and Cl p 27%) | 0.0062, 0.0011, 0.0012 | 0.0026 | 0.0004 | 0.0005 | weak |
| 1.570 | V3 (Pd d 65% and Cl p 32%) | C1 (Pd d 67% and Cl p 29%) | 0.0016, 0.0005, 0.0052 | 0.0007 | 0.0002 | 0.0022 | weak |
| 1.587 | V1 (Pd d 71% and Cl p 23%) | C4 (Pd d 68% and Cl p 27%) | 0.0015, 0.0001, 0.0013 | 0.0006 | 0.0000 | 0.0006 | forbidden |
| 1.603 | V2 (Pd d 72% and Cl p 22%) | C3 (Pd d 67% and Cl p 27%) | 0.0270, 0.0018, 0.0154 | 0.0114 | 0.0008 | 0.0065 | weak |
| 1.608 | V4 (Pd d 64% and Cl p 32%) | C1 (Pd d 67% and Cl p 29%) | 0.0008, 0.0361, 0.0006 | 0.0003 | 0.0152 | 0.0003 | weak |
| 1.630 | V1 (Pd d 71% and Cl p 23%) | C5 (Pd d 66% and Cl p 26%) | 0.0147, 0.0055, 0.0094 | 0.0063 | 0.0023 | 0.0040 | weak |
| 1.630 | V2 (Pd d 72% and Cl p 22%) | C4 (Pd d 68% and Cl p 27%) | 0.0150, 0.0001, 0.0234 | 0.0064 | 0.0001 | 0.0100 | weak |
| 1.630 | V3 (Pd d 65% and Cl p 32%) | C2 (Pd d 67% and Cl p 29%) | 0.0012, 0.0001, 0.0029 | 0.0005 | 0.0000 | 0.0012 | weak |

The lowest transition, at (0.25, 0, 0), goes from Pd d 72% and Cl p 22% to Pd d 67% and Cl p 28%. It is weak, with f = 0.008 along y. The lowest allowed one at the points listed lies 0.063 eV higher, at (0.5, 0, 0).

#### The spectrum

These are rows of VASP's imaginary part, every 0.1 eV and then every 0.5, on the 4×3×1 mesh, from just under the gap, before any shift.

```
  frequency dependent IMAGINARY DIELECTRIC FUNCTION (independent particle, no local field effects) density-density
     E(ev)      X         Y         Z
    1.200000    0.000089    0.000334    0.000045
    1.300000    0.005019    0.021801    0.002259
    1.400000    0.058283    0.257519    0.023722
    1.500000    0.179526    0.643174    0.099882
    1.600000    0.310100    0.774764    0.288034
    1.700000    0.531048    1.354792    0.497450
    1.800000    1.009301    2.020337    0.896850
    1.900000    1.506667    2.049971    1.577963
    2.000000    2.029767    1.964782    2.230804
    2.100000    2.305626    2.085480    2.638107
    2.200000    2.359778    2.109445    2.948937
    2.300000    2.468888    2.176805    3.824662
    2.400000    2.751390    2.405024    5.343374
    2.500000    2.807616    3.150030    5.799170
    2.600000    2.819570    3.360097    4.886690
    2.700000    3.715225    3.005588    4.300351
    2.800000    4.968560    3.495115    3.854938
    2.900000    5.284144    3.780148    3.827371
    3.000000    5.146017    3.868653    4.103874
    3.100000    5.193115    4.394913    4.557471
    3.200000    4.697992    5.100604    4.955446
    3.300000    3.922933    4.332031    4.890871
    3.400000    3.572098    4.036263    4.954071
    3.500000    3.511138    3.972703    4.890518
    3.600000    3.657295    3.761390    4.440312
    3.700000    3.740741    3.498118    3.832481
    3.800000    3.805809    2.855977    3.485111
    3.900000    4.064489    2.505476    3.416268
    4.000000    4.401072    2.592482    3.543290
    4.100000    4.234233    2.711690    3.761814
    4.200000    4.191163    3.002296    3.981646
    4.300000    4.216099    3.100777    3.870773
    4.400000    3.760162    3.021486    3.627974
    4.500000    3.239455    2.960491    4.090469
    4.600000    3.036003    3.064763    4.566554
    4.700000    3.261843    3.422935    4.616598
    4.800000    3.345287    3.614850    4.379563
    4.900000    2.995481    3.609107    3.989053
    5.000000    2.717779    3.480663    3.531274
    5.100000    2.454936    3.433506    3.246084
    5.200000    2.412929    3.373577    3.315922
    5.300000    2.503274    3.358926    3.528981
    5.400000    2.551827    3.962961    3.591614
    5.500000    2.455620    4.552955    3.220307
    5.600000    2.065630    3.934371    2.829008
    5.700000    1.632869    2.955094    2.489658
    5.800000    1.452342    2.289595    2.152588
    5.900000    1.472267    1.891125    1.616566
    6.000000    1.501125    2.385204    1.249225
    6.100000    1.434271    2.724918    1.106492
    6.200000    1.260285    2.634715    1.134081
    6.300000    1.325830    2.780570    1.383187
    6.400000    1.658396    2.839953    1.868111
    6.500000    2.004663    2.796069    2.309375
    6.600000    2.185142    2.767336    2.451742
    6.700000    2.260797    2.424552    2.132118
    6.800000    2.490921    2.574411    2.209955
    6.900000    2.381469    2.329954    2.037662
    7.000000    2.154922    1.945651    1.969846
    7.100000    2.178481    1.793762    2.195790
    7.200000    2.031733    1.877660    2.054986
    7.300000    1.794838    1.954731    1.972204
    7.400000    1.605853    1.985192    2.209298
    7.500000    1.634931    1.983750    2.398858
    7.600000    1.690304    2.134988    2.303029
    7.700000    1.806486    2.214330    2.077480
    7.800000    1.998777    2.134544    1.864106
    7.900000    2.090964    2.210637    1.798049
    8.000000    2.075376    2.340179    1.801807
    8.100000    2.273627    2.373946    1.813338
    8.200000    2.494137    2.421307    1.827630
    8.300000    2.796243    2.273934    1.880810
    8.400000    2.991390    2.175958    1.983436
    8.500000    2.770370    2.055031    2.080339
    8.600000    2.411009    2.036219    2.227831
    8.700000    2.146327    2.069543    2.274404
    8.800000    2.098719    2.210720    2.220856
    8.900000    2.295204    3.067322    2.291918
    9.000000    2.363517    3.968446    2.411238
    9.100000    2.299867    3.843132    2.336564
    9.200000    2.324827    4.456145    2.280546
    9.300000    2.325269    5.270749    2.353862
    9.400000    2.349078    5.954668    2.491999
    9.500000    2.408596    6.531449    2.699429
    9.600000    2.484536    5.433810    3.021480
    9.700000    2.683181    3.663905    3.847216
    9.800000    2.841361    2.737067    4.850615
    9.900000    2.943600    2.747211    6.121068
   10.000000    2.674083    2.859529    5.775436
   10.100000    2.570891    2.965483    3.982701
   10.200000    2.527317    2.871544    2.939972
   10.300000    2.557102    2.816092    2.747696
   10.400000    2.671479    2.927108    2.853727
   10.500000    2.769544    3.050579    2.961414
   10.600000    2.834098    3.186609    3.006311
   10.700000    2.870482    3.144678    3.019399
   10.800000    2.931743    3.156361    3.078543
   10.900000    3.153853    3.208524    3.093863
   11.000000    3.288408    3.182137    3.234837
   11.100000    3.215546    3.131350    3.373971
   11.200000    3.065590    3.206183    3.468126
   11.300000    3.088721    3.376791    3.544462
   11.400000    3.098822    3.478480    3.577258
   11.500000    3.100790    3.465267    3.590832
   12.000000    3.056487    3.351700    3.574861
   12.500000    3.054804    2.990019    3.260315
   13.000000    3.091668    2.886641    3.066126
   13.500000    3.250664    2.703896    2.893892
   14.000000    3.002533    2.553598    2.715940
   14.500000    2.812462    2.264723    2.535163
   15.000000    2.582627    2.055776    2.345490
   15.500000    2.415037    2.009459    2.230891
   16.000000    2.239473    1.839531    1.989405
   16.500000    1.907665    1.621820    1.671919
   17.000000    1.752293    1.545992    1.482443
   17.500000    1.554873    1.297120    1.358772
   18.000000    1.334960    1.166016    1.200282
   18.500000    1.147153    1.060326    1.048671
   19.000000    1.003121    0.928813    0.931070
   19.500000    0.895909    0.828400    0.830133
   20.000000    0.807077    0.771279    0.726654
   20.500000    0.703854    0.710322    0.641777
   21.000000    0.631335    0.672265    0.590817
   21.500000    0.558920    0.606218    0.533240
   22.000000    0.510878    0.536232    0.490229
   22.500000    0.461725    0.504783    0.422425
   23.000000    0.402578    0.435367    0.381859
```

Every transition under 30 eV was moved up by the 1.220 eV that brings the gap to HSE06's, with its dipole kept, and ε₁ was found again. That takes the mean static permittivity from 5.55 to 4.62, with principal values from 4.31 to 5.09.

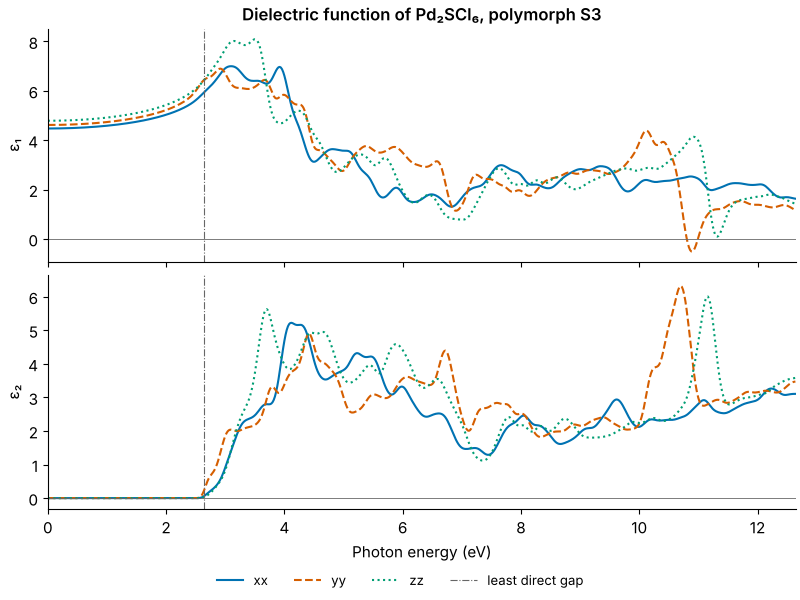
The real (top) and imaginary (bottom) diagonal parts of the dielectric tensor from independent transitions in r²SCAN+rVV10, moved up by 1.22 eV to HSE06's gap, smoothed by 0.05 eV.

The table gives the tensor that results, in the axes above, each value as a mean over 0.02 eV. The complex index is n + ik = √ε, the absorption coefficient is α = 4πk/λ, and the reflectance face on is |(√ε − 1)/(√ε + 1)|². In the table n, k and α are those of the mean of the tensor's diagonal, and R is the mean over its three principal polarisations.

| Energy (eV) | ε₁ xx | ε₁ yy | ε₁ zz | ε₁ xy | ε₁ xz | ε₁ yz | ε₂ xx | ε₂ yy | ε₂ zz | ε₂ xy | ε₂ xz | ε₂ yz | n | k | α (1/µm) | R (%) |
| --- | --- | --- | --- | --- | --- | --- | --- | --- | --- | --- | --- | --- | --- | --- | --- | --- |
| 0.0 | 4.47 | 4.62 | 4.79 | 0.23 | -0.17 | -0.25 | 0.00 | 0.00 | 0.00 | 0.00 | 0.00 | 0.00 | 2.150 | 0.000 | 0.00 | 13.3 |
| 0.5 | 4.50 | 4.64 | 4.82 | 0.23 | -0.18 | -0.25 | 0.00 | 0.00 | 0.00 | 0.00 | 0.00 | 0.00 | 2.157 | 0.000 | 0.00 | 13.4 |
| 1.0 | 4.58 | 4.73 | 4.91 | 0.24 | -0.18 | -0.26 | 0.00 | 0.00 | 0.00 | 0.00 | 0.00 | 0.00 | 2.178 | 0.000 | 0.00 | 13.7 |
| 1.5 | 4.74 | 4.91 | 5.10 | 0.27 | -0.19 | -0.27 | 0.00 | 0.00 | 0.00 | 0.00 | 0.00 | 0.00 | 2.217 | 0.000 | 0.00 | 14.3 |
| 1.7 | 4.84 | 5.01 | 5.21 | 0.28 | -0.20 | -0.28 | 0.00 | 0.00 | 0.00 | 0.00 | 0.00 | 0.00 | 2.240 | 0.000 | 0.00 | 14.6 |
| 1.8 | 4.89 | 5.07 | 5.27 | 0.29 | -0.20 | -0.28 | 0.00 | 0.00 | 0.00 | 0.00 | 0.00 | 0.00 | 2.253 | 0.000 | 0.00 | 14.8 |
| 1.9 | 4.96 | 5.14 | 5.34 | 0.30 | -0.21 | -0.29 | 0.00 | 0.00 | 0.00 | 0.00 | 0.00 | 0.00 | 2.268 | 0.000 | 0.00 | 15.0 |
| 2.0 | 5.03 | 5.22 | 5.42 | 0.30 | -0.21 | -0.29 | 0.00 | 0.00 | 0.00 | 0.00 | 0.00 | 0.00 | 2.285 | 0.000 | 0.00 | 15.3 |
| 2.1 | 5.11 | 5.31 | 5.52 | 0.32 | -0.22 | -0.30 | 0.00 | 0.00 | 0.00 | 0.00 | 0.00 | 0.00 | 2.305 | 0.000 | 0.00 | 15.6 |
| 2.2 | 5.20 | 5.42 | 5.62 | 0.33 | -0.22 | -0.31 | 0.00 | 0.00 | 0.00 | 0.00 | 0.00 | 0.00 | 2.327 | 0.000 | 0.00 | 15.9 |
| 2.3 | 5.31 | 5.55 | 5.74 | 0.34 | -0.23 | -0.31 | 0.00 | 0.00 | 0.00 | 0.00 | 0.00 | 0.00 | 2.353 | 0.000 | 0.00 | 16.2 |
| 2.4 | 5.44 | 5.72 | 5.89 | 0.35 | -0.24 | -0.32 | 0.00 | 0.00 | 0.00 | 0.00 | 0.00 | 0.00 | 2.384 | 0.000 | 0.00 | 16.7 |
| 2.5 | 5.61 | 5.98 | 6.07 | 0.35 | -0.25 | -0.32 | 0.00 | 0.00 | 0.00 | 0.00 | 0.00 | 0.00 | 2.426 | 0.000 | 0.00 | 17.3 |
| 2.6 | 5.83 | 6.36 | 6.30 | 0.33 | -0.26 | -0.33 | 0.00 | 0.00 | 0.00 | 0.00 | 0.00 | 0.00 | 2.483 | 0.000 | 0.00 | 18.1 |
| 2.7 | 6.07 | 6.54 | 6.60 | 0.43 | -0.25 | -0.39 | 0.15 | 0.59 | 0.08 | -0.19 | -0.03 | 0.04 | 2.531 | 0.054 | 1.48 | 18.8 |
| 2.8 | 6.31 | 6.62 | 6.94 | 0.62 | -0.21 | -0.41 | 0.28 | 0.74 | 0.24 | -0.14 | -0.04 | -0.04 | 2.575 | 0.082 | 2.32 | 19.4 |
| 2.9 | 6.62 | 6.97 | 7.26 | 0.72 | -0.13 | -0.33 | 0.47 | 1.20 | 0.45 | -0.13 | 0.03 | -0.04 | 2.640 | 0.134 | 3.94 | 20.4 |
| 3.0 | 6.95 | 6.74 | 7.71 | 0.98 | -0.18 | -0.35 | 0.90 | 1.93 | 0.79 | -0.04 | 0.23 | 0.08 | 2.680 | 0.225 | 6.84 | 21.1 |
| 3.1 | 7.01 | 6.23 | 8.03 | 1.15 | -0.42 | -0.50 | 1.42 | 2.06 | 1.43 | 0.30 | 0.31 | 0.09 | 2.680 | 0.306 | 9.60 | 21.2 |
| 3.2 | 6.94 | 6.11 | 8.00 | 1.08 | -0.68 | -0.55 | 1.92 | 1.97 | 2.12 | 0.70 | 0.21 | 0.01 | 2.675 | 0.375 | 12.16 | 21.4 |
| 3.3 | 6.63 | 6.11 | 7.84 | 0.77 | -0.81 | -0.62 | 2.28 | 2.06 | 2.57 | 0.98 | -0.06 | 0.00 | 2.655 | 0.434 | 14.52 | 21.4 |
| 3.4 | 6.41 | 6.06 | 7.88 | 0.41 | -0.73 | -0.72 | 2.36 | 2.11 | 2.88 | 1.03 | -0.30 | -0.14 | 2.645 | 0.463 | 15.97 | 21.5 |
| 3.5 | 6.40 | 6.14 | 8.17 | 0.12 | -0.66 | -0.66 | 2.44 | 2.16 | 3.63 | 0.84 | -0.40 | -0.28 | 2.677 | 0.512 | 18.18 | 22.1 |
| 3.6 | 6.41 | 6.35 | 7.82 | 0.10 | -0.52 | -0.61 | 2.70 | 2.33 | 5.02 | 0.60 | -0.61 | -0.31 | 2.691 | 0.622 | 22.71 | 23.0 |
| 3.7 | 6.23 | 6.53 | 6.14 | 0.16 | -0.18 | -0.64 | 2.83 | 2.95 | 5.85 | 0.49 | -0.54 | -0.41 | 2.617 | 0.741 | 27.78 | 23.3 |
| 3.8 | 6.48 | 5.80 | 4.88 | 0.33 | -0.24 | -0.50 | 2.76 | 3.45 | 5.05 | 0.39 | -0.23 | -0.52 | 2.507 | 0.749 | 28.85 | 22.3 |
| 3.9 | 7.08 | 5.67 | 4.67 | 0.54 | -0.46 | -0.42 | 3.44 | 3.01 | 4.38 | 0.58 | -0.32 | -0.45 | 2.514 | 0.718 | 28.38 | 21.9 |
| 4.0 | 6.72 | 5.91 | 4.70 | 0.46 | -0.42 | -0.45 | 4.80 | 3.39 | 3.95 | 0.88 | -0.53 | -0.47 | 2.533 | 0.799 | 32.38 | 22.6 |
| 4.1 | 5.50 | 5.61 | 4.99 | 0.19 | -0.24 | -0.38 | 5.31 | 3.75 | 3.79 | 0.91 | -0.58 | -0.59 | 2.473 | 0.866 | 36.00 | 22.7 |
| 4.2 | 4.80 | 5.40 | 5.19 | 0.26 | -0.13 | -0.26 | 5.11 | 3.82 | 4.03 | 0.83 | -0.51 | -0.57 | 2.432 | 0.888 | 37.79 | 22.5 |
| 4.3 | 4.18 | 5.51 | 5.20 | 0.22 | -0.18 | -0.26 | 5.22 | 4.22 | 4.46 | 1.12 | -0.38 | -0.61 | 2.424 | 0.955 | 41.62 | 23.2 |
| 4.4 | 3.35 | 4.71 | 4.75 | -0.12 | -0.30 | 0.05 | 4.84 | 5.08 | 4.93 | 1.26 | -0.53 | -0.75 | 2.325 | 1.065 | 47.49 | 23.6 |
| 4.5 | 3.05 | 3.57 | 4.18 | -0.44 | -0.13 | 0.33 | 4.06 | 4.51 | 4.90 | 1.13 | -0.64 | -0.28 | 2.163 | 1.038 | 47.35 | 22.0 |
| 4.6 | 3.29 | 3.65 | 3.93 | -0.64 | -0.04 | -0.01 | 3.61 | 4.03 | 4.92 | 1.03 | -0.67 | -0.01 | 2.140 | 0.978 | 45.61 | 21.1 |
| 4.7 | 3.53 | 3.40 | 3.34 | -0.92 | 0.17 | -0.19 | 3.50 | 4.02 | 4.96 | 0.72 | -0.64 | -0.16 | 2.099 | 0.991 | 47.20 | 21.2 |
| 4.8 | 3.66 | 3.16 | 2.81 | -0.86 | 0.19 | -0.04 | 3.63 | 3.80 | 4.54 | 0.28 | -0.54 | -0.24 | 2.041 | 0.977 | 47.54 | 20.4 |
| 4.9 | 3.61 | 2.86 | 2.67 | -0.61 | 0.39 | 0.02 | 3.73 | 3.58 | 3.94 | 0.10 | -0.50 | 0.03 | 1.985 | 0.945 | 46.94 | 19.4 |
| 5.0 | 3.56 | 2.68 | 2.87 | -0.47 | 0.41 | -0.19 | 3.80 | 2.99 | 3.54 | 0.06 | -0.17 | 0.18 | 1.953 | 0.881 | 44.67 | 17.9 |
| 5.1 | 3.60 | 3.10 | 3.17 | -0.33 | 0.21 | -0.37 | 4.00 | 2.52 | 3.41 | -0.04 | -0.11 | 0.26 | 1.994 | 0.829 | 42.87 | 17.3 |
| 5.2 | 3.22 | 3.47 | 3.37 | -0.04 | 0.21 | -0.69 | 4.37 | 2.57 | 3.50 | -0.06 | -0.13 | 0.30 | 2.023 | 0.861 | 45.37 | 18.4 |
| 5.3 | 2.78 | 3.68 | 3.44 | 0.22 | 0.16 | -1.06 | 4.25 | 2.66 | 3.70 | 0.24 | -0.07 | 0.06 | 2.017 | 0.876 | 47.08 | 18.7 |
| 5.4 | 2.61 | 3.80 | 3.31 | 0.11 | 0.20 | -1.14 | 4.18 | 2.95 | 3.96 | 0.68 | -0.08 | -0.38 | 2.019 | 0.915 | 50.07 | 19.1 |
| 5.5 | 2.22 | 3.60 | 2.96 | -0.36 | 0.24 | -1.02 | 4.26 | 3.12 | 3.94 | 0.85 | 0.11 | -0.62 | 1.962 | 0.962 | 53.61 | 19.3 |
| 5.6 | 1.70 | 3.48 | 3.05 | -0.69 | 0.07 | -0.95 | 3.87 | 3.04 | 3.62 | 0.51 | 0.30 | -0.83 | 1.897 | 0.925 | 52.52 | 18.6 |
| 5.7 | 1.66 | 3.53 | 3.37 | -0.61 | -0.25 | -0.80 | 3.32 | 2.96 | 3.97 | 0.23 | 0.42 | -1.02 | 1.911 | 0.894 | 51.66 | 18.2 |
| 5.8 | 1.93 | 3.70 | 3.04 | -0.51 | -0.68 | -0.63 | 3.03 | 3.02 | 4.49 | 0.11 | 0.22 | -1.13 | 1.929 | 0.911 | 53.56 | 18.4 |
| 5.9 | 2.14 | 3.74 | 2.44 | -0.32 | -0.82 | -0.50 | 3.20 | 3.35 | 4.62 | 0.05 | -0.29 | -1.17 | 1.925 | 0.967 | 57.82 | 19.1 |
| 6.0 | 1.83 | 3.50 | 1.93 | -0.16 | -0.54 | -0.44 | 3.39 | 3.57 | 4.43 | 0.25 | -0.67 | -1.28 | 1.860 | 1.021 | 62.06 | 19.3 |
| 6.1 | 1.51 | 3.21 | 1.57 | -0.28 | -0.28 | -0.23 | 3.07 | 3.64 | 4.09 | 0.46 | -0.74 | -1.52 | 1.770 | 1.017 | 62.87 | 18.4 |
| 6.2 | 1.48 | 3.03 | 1.41 | -0.55 | 0.01 | 0.20 | 2.77 | 3.50 | 3.64 | 0.53 | -0.79 | -1.53 | 1.707 | 0.968 | 60.86 | 17.3 |
| 6.3 | 1.56 | 2.95 | 1.59 | -0.82 | 0.23 | 0.46 | 2.51 | 3.46 | 3.28 | 0.39 | -0.59 | -1.30 | 1.693 | 0.911 | 58.18 | 16.7 |
| 6.4 | 1.75 | 2.90 | 1.78 | -0.95 | 0.27 | 0.56 | 2.40 | 3.39 | 3.28 | 0.11 | -0.40 | -1.10 | 1.710 | 0.884 | 57.32 | 16.5 |
| 6.5 | 1.82 | 3.01 | 1.77 | -0.99 | 0.22 | 0.59 | 2.48 | 3.33 | 3.47 | -0.15 | -0.20 | -1.00 | 1.732 | 0.894 | 58.87 | 16.9 |
| 6.6 | 1.72 | 3.25 | 1.42 | -0.92 | 0.00 | 0.79 | 2.53 | 3.77 | 3.59 | -0.58 | -0.12 | -0.88 | 1.740 | 0.948 | 63.38 | 17.9 |
| 6.7 | 1.49 | 2.55 | 0.97 | -0.40 | -0.13 | 0.75 | 2.49 | 4.53 | 3.32 | -0.92 | -0.27 | -0.49 | 1.659 | 1.039 | 70.58 | 18.5 |
| 6.8 | 1.27 | 1.38 | 0.84 | 0.15 | -0.14 | 0.49 | 2.16 | 4.13 | 2.91 | -0.63 | -0.39 | -0.46 | 1.491 | 1.028 | 70.86 | 17.4 |
| 6.9 | 1.36 | 1.07 | 0.79 | 0.21 | -0.06 | 0.40 | 1.72 | 3.13 | 2.56 | -0.19 | -0.57 | -0.56 | 1.372 | 0.899 | 62.90 | 14.6 |
| 7.0 | 1.68 | 1.32 | 0.77 | 0.02 | 0.16 | 0.50 | 1.47 | 2.41 | 2.23 | 0.04 | -0.58 | -0.72 | 1.351 | 0.754 | 53.47 | 12.0 |
| 7.1 | 1.94 | 1.92 | 0.82 | -0.20 | 0.21 | 0.71 | 1.46 | 1.91 | 1.73 | 0.06 | -0.47 | -0.65 | 1.391 | 0.610 | 43.93 | 10.5 |
| 7.2 | 2.09 | 2.66 | 1.22 | -0.37 | 0.22 | 0.79 | 1.50 | 2.22 | 1.30 | -0.11 | -0.52 | -0.52 | 1.514 | 0.552 | 40.30 | 10.0 |
| 7.3 | 2.11 | 2.52 | 1.67 | -0.24 | 0.40 | 0.85 | 1.47 | 2.70 | 1.13 | -0.34 | -0.54 | -0.35 | 1.556 | 0.567 | 41.98 | 10.5 |
| 7.4 | 2.30 | 2.42 | 2.15 | -0.06 | 0.58 | 0.80 | 1.29 | 2.66 | 1.11 | -0.29 | -0.37 | -0.20 | 1.602 | 0.526 | 39.45 | 10.1 |
| 7.5 | 2.66 | 2.43 | 2.60 | -0.03 | 0.60 | 0.74 | 1.29 | 2.75 | 1.31 | -0.23 | -0.12 | -0.10 | 1.687 | 0.529 | 40.20 | 10.6 |
| 7.6 | 2.97 | 2.25 | 2.90 | 0.02 | 0.49 | 0.68 | 1.57 | 2.88 | 1.75 | -0.23 | 0.13 | -0.04 | 1.748 | 0.591 | 45.55 | 12.0 |
| 7.7 | 2.99 | 2.17 | 2.80 | 0.03 | 0.12 | 0.63 | 1.94 | 2.76 | 2.25 | -0.18 | 0.24 | 0.02 | 1.758 | 0.660 | 51.47 | 13.0 |
| 7.8 | 2.84 | 1.94 | 2.39 | 0.12 | -0.08 | 0.56 | 2.18 | 2.82 | 2.49 | -0.19 | -0.04 | 0.02 | 1.709 | 0.730 | 57.69 | 13.6 |
| 7.9 | 2.73 | 1.91 | 2.13 | 0.14 | -0.01 | 0.64 | 2.23 | 2.46 | 2.18 | -0.04 | -0.22 | 0.01 | 1.654 | 0.692 | 55.42 | 12.6 |
| 8.0 | 2.63 | 2.00 | 2.28 | 0.05 | 0.04 | 0.66 | 2.46 | 2.55 | 2.18 | -0.03 | -0.31 | 0.28 | 1.677 | 0.715 | 57.97 | 12.8 |
| 8.1 | 2.24 | 1.72 | 2.10 | 0.08 | 0.16 | 0.35 | 2.44 | 2.40 | 2.10 | -0.06 | -0.41 | 0.34 | 1.595 | 0.725 | 59.52 | 12.2 |
| 8.2 | 2.19 | 1.77 | 2.33 | 0.12 | 0.35 | 0.32 | 2.17 | 2.02 | 1.93 | 0.00 | -0.41 | 0.21 | 1.583 | 0.644 | 53.48 | 10.9 |
| 8.3 | 2.20 | 2.07 | 2.39 | 0.06 | 0.48 | 0.30 | 2.18 | 1.79 | 2.16 | 0.07 | -0.31 | 0.27 | 1.618 | 0.632 | 53.20 | 11.0 |
| 8.4 | 2.06 | 2.33 | 2.21 | 0.02 | 0.57 | 0.21 | 2.07 | 1.85 | 2.11 | 0.00 | -0.20 | 0.26 | 1.609 | 0.624 | 53.14 | 10.9 |
| 8.5 | 2.04 | 2.45 | 2.36 | 0.13 | 0.64 | 0.14 | 1.85 | 1.95 | 1.96 | 0.04 | 0.00 | 0.26 | 1.623 | 0.592 | 50.96 | 10.5 |
| 8.6 | 2.20 | 2.48 | 2.53 | 0.08 | 0.58 | 0.09 | 1.62 | 1.99 | 2.14 | 0.16 | 0.22 | 0.19 | 1.656 | 0.579 | 50.50 | 10.4 |
| 8.7 | 2.47 | 2.58 | 2.38 | -0.01 | 0.42 | 0.11 | 1.61 | 1.97 | 2.38 | 0.15 | 0.38 | 0.17 | 1.681 | 0.591 | 52.14 | 10.7 |
| 8.8 | 2.62 | 2.72 | 2.13 | -0.03 | 0.21 | 0.04 | 1.68 | 2.09 | 2.35 | 0.13 | 0.43 | 0.23 | 1.690 | 0.604 | 53.89 | 11.1 |
| 8.9 | 2.76 | 2.64 | 1.99 | -0.05 | 0.01 | -0.05 | 1.78 | 2.22 | 2.14 | 0.14 | 0.38 | 0.12 | 1.683 | 0.608 | 54.86 | 11.2 |
| 9.0 | 2.85 | 2.64 | 2.05 | -0.08 | -0.09 | 0.04 | 1.95 | 2.14 | 1.90 | 0.14 | 0.25 | 0.09 | 1.692 | 0.590 | 53.83 | 11.0 |
| 9.1 | 2.78 | 2.78 | 2.23 | -0.12 | -0.12 | 0.01 | 2.09 | 2.18 | 1.80 | 0.14 | 0.19 | 0.18 | 1.716 | 0.590 | 54.40 | 11.2 |
| 9.2 | 2.80 | 2.79 | 2.35 | -0.16 | -0.21 | -0.13 | 2.07 | 2.32 | 1.80 | 0.08 | 0.11 | 0.20 | 1.733 | 0.596 | 55.58 | 11.4 |
| 9.3 | 2.95 | 2.76 | 2.46 | -0.13 | -0.22 | -0.24 | 2.21 | 2.36 | 1.80 | 0.01 | -0.05 | 0.07 | 1.758 | 0.604 | 56.97 | 11.8 |
| 9.4 | 2.94 | 2.69 | 2.56 | -0.05 | -0.15 | -0.23 | 2.46 | 2.44 | 1.83 | 0.01 | -0.14 | -0.06 | 1.769 | 0.633 | 60.28 | 12.3 |
| 9.5 | 2.87 | 2.60 | 2.67 | -0.01 | -0.09 | -0.20 | 2.72 | 2.30 | 1.87 | 0.08 | -0.21 | -0.13 | 1.771 | 0.649 | 62.48 | 12.5 |
| 9.6 | 2.51 | 2.71 | 2.78 | -0.06 | 0.02 | -0.16 | 2.99 | 2.19 | 1.96 | 0.16 | -0.25 | -0.22 | 1.766 | 0.674 | 65.54 | 12.9 |
| 9.7 | 2.06 | 2.83 | 2.82 | -0.11 | 0.09 | -0.13 | 2.85 | 2.09 | 2.06 | 0.16 | -0.19 | -0.26 | 1.737 | 0.671 | 65.98 | 12.8 |
| 9.8 | 1.89 | 3.10 | 2.88 | -0.15 | 0.11 | -0.09 | 2.48 | 2.03 | 2.19 | 0.21 | -0.18 | -0.42 | 1.741 | 0.641 | 63.64 | 12.5 |
| 9.9 | 2.00 | 3.39 | 2.76 | -0.29 | 0.17 | 0.20 | 2.18 | 2.06 | 2.30 | 0.21 | -0.17 | -0.52 | 1.761 | 0.619 | 62.10 | 12.5 |
| 10.0 | 2.26 | 3.88 | 2.77 | -0.40 | 0.19 | 0.52 | 2.09 | 2.14 | 2.22 | 0.13 | -0.11 | -0.35 | 1.822 | 0.590 | 59.79 | 12.9 |
| 10.1 | 2.42 | 4.50 | 2.87 | -0.49 | 0.22 | 0.70 | 2.25 | 2.85 | 2.27 | -0.03 | -0.09 | 0.11 | 1.916 | 0.641 | 65.62 | 14.2 |
| 10.2 | 2.33 | 4.16 | 2.89 | -0.41 | 0.26 | 0.33 | 2.37 | 3.87 | 2.39 | -0.23 | -0.01 | 0.63 | 1.920 | 0.749 | 77.43 | 15.2 |
| 10.3 | 2.29 | 3.68 | 2.81 | -0.30 | 0.21 | -0.26 | 2.31 | 3.86 | 2.37 | -0.30 | 0.12 | 0.57 | 1.872 | 0.760 | 79.31 | 14.9 |
| 10.4 | 2.35 | 4.05 | 2.95 | -0.18 | 0.07 | -0.51 | 2.31 | 4.25 | 2.28 | -0.37 | 0.13 | 0.31 | 1.924 | 0.766 | 80.70 | 15.5 |
| 10.5 | 2.35 | 3.60 | 3.14 | -0.05 | 0.06 | -0.76 | 2.34 | 5.19 | 2.34 | -0.27 | 0.03 | -0.06 | 1.936 | 0.849 | 90.40 | 16.7 |
| 10.6 | 2.41 | 3.09 | 3.35 | -0.19 | 0.12 | -0.61 | 2.33 | 5.74 | 2.45 | -0.27 | 0.08 | -0.58 | 1.940 | 0.903 | 97.05 | 17.4 |
| 10.7 | 2.45 | 1.67 | 3.56 | -0.07 | 0.06 | -0.19 | 2.40 | 6.54 | 2.66 | -0.53 | 0.18 | -0.83 | 1.897 | 1.019 | 110.52 | 19.3 |
| 10.8 | 2.51 | -0.11 | 3.87 | 0.26 | -0.09 | 0.29 | 2.46 | 5.74 | 2.91 | -0.54 | 0.22 | -0.68 | 1.780 | 1.039 | 113.76 | 21.0 |
| 10.9 | 2.54 | -0.69 | 4.20 | 0.52 | -0.25 | 0.39 | 2.64 | 4.02 | 3.66 | -0.28 | 0.13 | -0.27 | 1.732 | 0.992 | 109.61 | 22.1 |
| 11.0 | 2.46 | 0.07 | 4.05 | 0.53 | -0.34 | 0.11 | 2.80 | 2.83 | 4.62 | 0.06 | 0.00 | 0.00 | 1.769 | 0.967 | 107.77 | 20.4 |
| 11.1 | 2.19 | 0.83 | 3.19 | 0.31 | -0.41 | -0.20 | 2.98 | 2.73 | 5.92 | 0.30 | -0.26 | -0.25 | 1.797 | 1.078 | 121.29 | 20.0 |
| 11.2 | 1.94 | 1.12 | 1.02 | 0.06 | -0.11 | 0.03 | 2.73 | 2.84 | 6.04 | 0.29 | -0.53 | -0.58 | 1.652 | 1.171 | 132.98 | 20.4 |
| 11.3 | 2.02 | 1.22 | -0.09 | -0.05 | 0.17 | 0.34 | 2.57 | 2.95 | 4.33 | 0.20 | -0.34 | -0.44 | 1.499 | 1.095 | 125.41 | 19.9 |
| 11.4 | 2.10 | 1.20 | 0.39 | -0.09 | 0.13 | 0.31 | 2.52 | 2.89 | 3.06 | 0.11 | -0.16 | -0.21 | 1.468 | 0.962 | 111.18 | 17.3 |
| 11.5 | 2.22 | 1.37 | 1.10 | -0.06 | 0.04 | 0.21 | 2.54 | 2.81 | 2.75 | 0.03 | -0.16 | -0.20 | 1.529 | 0.883 | 102.91 | 15.2 |
| 11.6 | 2.26 | 1.49 | 1.45 | 0.00 | 0.04 | 0.18 | 2.65 | 2.92 | 2.84 | 0.06 | -0.21 | -0.21 | 1.586 | 0.884 | 103.93 | 15.3 |
| 11.7 | 2.26 | 1.55 | 1.58 | -0.08 | 0.07 | 0.18 | 2.75 | 3.01 | 2.94 | 0.09 | -0.21 | -0.26 | 1.613 | 0.899 | 106.61 | 15.7 |
| 11.8 | 2.21 | 1.49 | 1.62 | -0.08 | 0.08 | 0.24 | 2.83 | 3.17 | 2.99 | -0.01 | -0.22 | -0.29 | 1.621 | 0.925 | 110.64 | 16.3 |
| 11.9 | 2.18 | 1.37 | 1.67 | -0.02 | 0.10 | 0.34 | 2.86 | 3.15 | 3.00 | 0.00 | -0.23 | -0.23 | 1.615 | 0.931 | 112.28 | 16.4 |
| 12.0 | 2.20 | 1.39 | 1.71 | -0.02 | 0.16 | 0.31 | 2.91 | 3.14 | 3.07 | 0.00 | -0.25 | -0.08 | 1.626 | 0.935 | 113.76 | 16.6 |
| 12.1 | 2.22 | 1.35 | 1.73 | 0.00 | 0.18 | 0.18 | 3.10 | 3.20 | 3.09 | 0.02 | -0.19 | -0.07 | 1.637 | 0.956 | 117.29 | 17.0 |
| 12.2 | 1.99 | 1.28 | 1.82 | 0.00 | 0.15 | 0.15 | 3.28 | 3.20 | 3.20 | 0.02 | -0.19 | -0.14 | 1.634 | 0.987 | 122.08 | 17.5 |
| 12.3 | 1.75 | 1.27 | 1.75 | 0.01 | 0.19 | 0.15 | 3.24 | 3.13 | 3.36 | 0.05 | -0.22 | -0.20 | 1.613 | 1.005 | 125.29 | 17.8 |
| 12.4 | 1.66 | 1.37 | 1.68 | -0.03 | 0.23 | 0.19 | 3.09 | 3.17 | 3.45 | 0.06 | -0.19 | -0.19 | 1.607 | 1.007 | 126.51 | 17.8 |
| 12.5 | 1.71 | 1.37 | 1.57 | 0.00 | 0.25 | 0.14 | 3.07 | 3.35 | 3.53 | 0.05 | -0.18 | -0.26 | 1.613 | 1.028 | 130.23 | 18.2 |
| 12.6 | 1.64 | 1.21 | 1.45 | -0.01 | 0.29 | 0.25 | 3.11 | 3.47 | 3.57 | 0.11 | -0.13 | -0.33 | 1.598 | 1.058 | 135.15 | 18.9 |
| 13.0 | 1.42 | 0.86 | 1.15 | -0.14 | 0.26 | 0.49 | 3.18 | 3.47 | 3.67 | -0.01 | -0.01 | -0.08 | 1.544 | 1.115 | 146.89 | 20.3 |
| 13.5 | 1.24 | 0.36 | 0.56 | -0.08 | 0.22 | 0.37 | 2.95 | 3.18 | 3.34 | -0.15 | 0.06 | 0.06 | 1.407 | 1.122 | 153.52 | 20.6 |
| 14.0 | 1.13 | 0.28 | 0.35 | 0.07 | 0.25 | 0.18 | 2.99 | 2.85 | 3.11 | -0.04 | 0.00 | 0.25 | 1.347 | 1.108 | 157.17 | 20.5 |
| 14.5 | 0.90 | 0.10 | 0.19 | 0.09 | 0.16 | 0.15 | 3.22 | 2.71 | 2.99 | 0.11 | 0.22 | 0.13 | 1.303 | 1.140 | 167.60 | 21.5 |
| 15.0 | 0.41 | -0.04 | 0.01 | -0.09 | 0.15 | 0.14 | 3.19 | 2.62 | 2.74 | 0.11 | 0.14 | 0.11 | 1.220 | 1.167 | 177.45 | 22.7 |
| 15.5 | 0.17 | -0.19 | -0.13 | -0.16 | 0.12 | 0.14 | 3.01 | 2.35 | 2.54 | 0.02 | 0.17 | 0.14 | 1.136 | 1.158 | 181.88 | 23.4 |
| 16.0 | -0.06 | -0.25 | -0.19 | -0.07 | 0.11 | 0.07 | 2.61 | 2.16 | 2.34 | -0.09 | 0.16 | 0.20 | 1.051 | 1.127 | 182.84 | 23.5 |
| 16.5 | -0.17 | -0.25 | -0.35 | -0.03 | -0.01 | 0.03 | 2.51 | 1.99 | 2.36 | -0.09 | 0.13 | 0.13 | 1.011 | 1.131 | 189.16 | 24.1 |
| 17.0 | -0.38 | -0.34 | -0.52 | 0.03 | 0.08 | 0.03 | 2.28 | 1.86 | 2.11 | -0.04 | 0.13 | 0.08 | 0.925 | 1.127 | 194.17 | 25.7 |
| 17.5 | -0.53 | -0.41 | -0.63 | 0.08 | -0.01 | 0.01 | 2.06 | 1.71 | 1.80 | 0.02 | 0.15 | 0.10 | 0.839 | 1.108 | 196.56 | 27.3 |
| 18.0 | -0.50 | -0.39 | -0.59 | 0.03 | -0.04 | -0.01 | 1.80 | 1.58 | 1.50 | 0.06 | 0.13 | 0.08 | 0.777 | 1.046 | 190.87 | 27.0 |
| 18.5 | -0.56 | -0.50 | -0.51 | -0.05 | -0.06 | 0.01 | 1.69 | 1.40 | 1.41 | 0.04 | 0.09 | 0.03 | 0.729 | 1.027 | 192.64 | 28.0 |
| 19.0 | -0.60 | -0.43 | -0.50 | -0.04 | -0.06 | 0.01 | 1.46 | 1.22 | 1.23 | 0.02 | 0.08 | 0.06 | 0.666 | 0.978 | 188.40 | 28.7 |
| 19.5 | -0.56 | -0.38 | -0.47 | -0.04 | -0.08 | 0.00 | 1.26 | 1.09 | 1.09 | -0.02 | 0.04 | 0.06 | 0.620 | 0.925 | 182.81 | 28.7 |
| 20.0 | -0.50 | -0.36 | -0.42 | -0.05 | -0.05 | -0.02 | 1.10 | 0.96 | 0.99 | -0.02 | 0.03 | 0.06 | 0.581 | 0.874 | 177.22 | 28.8 |
| 20.5 | -0.43 | -0.31 | -0.38 | -0.04 | -0.05 | 0.00 | 0.95 | 0.86 | 0.86 | -0.04 | 0.00 | 0.04 | 0.544 | 0.818 | 170.05 | 28.7 |
| 21.0 | -0.37 | -0.24 | -0.34 | -0.02 | -0.05 | -0.01 | 0.83 | 0.79 | 0.77 | -0.04 | 0.02 | 0.04 | 0.521 | 0.767 | 163.23 | 28.2 |
| 21.5 | -0.33 | -0.19 | -0.28 | -0.01 | -0.06 | 0.00 | 0.75 | 0.72 | 0.70 | -0.04 | -0.01 | 0.04 | 0.501 | 0.718 | 156.45 | 27.7 |
| 22.0 | -0.25 | -0.16 | -0.22 | 0.00 | -0.03 | -0.01 | 0.66 | 0.67 | 0.61 | -0.04 | -0.03 | 0.04 | 0.485 | 0.667 | 148.83 | 27.0 |
| 22.5 | -0.21 | -0.13 | -0.18 | 0.02 | 0.00 | -0.03 | 0.58 | 0.61 | 0.56 | -0.03 | -0.01 | 0.04 | 0.468 | 0.625 | 142.59 | 26.5 |
| 23.0 | -0.16 | -0.10 | -0.14 | 0.02 | 0.00 | -0.02 | 0.54 | 0.56 | 0.52 | -0.02 | -0.01 | 0.02 | 0.460 | 0.589 | 137.31 | 25.8 |
| 23.5 | -0.14 | -0.07 | -0.12 | 0.02 | -0.01 | 0.00 | 0.49 | 0.53 | 0.45 | -0.02 | 0.00 | 0.02 | 0.443 | 0.553 | 131.81 | 25.9 |
| 24.0 | -0.11 | -0.08 | -0.08 | 0.01 | -0.01 | -0.01 | 0.43 | 0.47 | 0.40 | 0.00 | 0.00 | 0.02 | 0.420 | 0.517 | 125.68 | 26.5 |

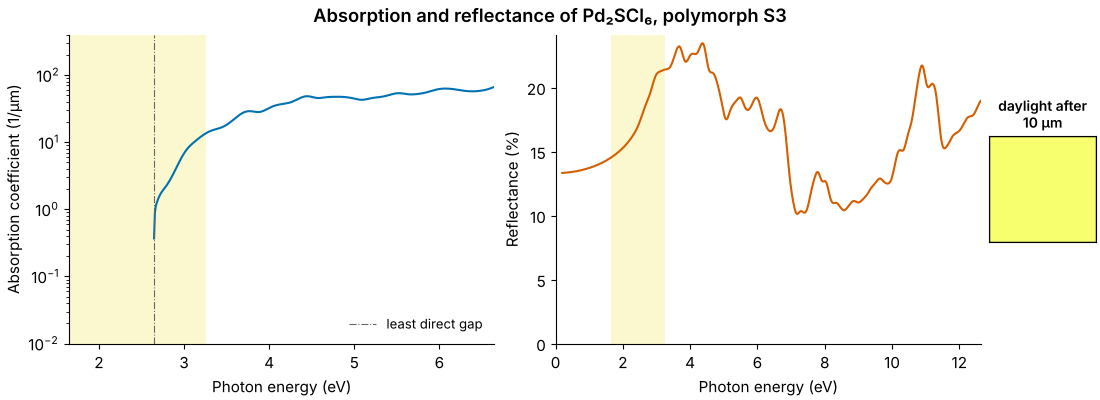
The absorption coefficient of the mean permittivity (left), and the reflectance face on as a mean over polarisations, smoothed by 0.05 eV (middle), moved up by 1.22 eV to HSE06's gap. Yellow marks the visible range. The square is the colour of daylight after 10 µm of the crystal, with no loss to reflection.

Daylight that has passed 10 µm of the crystal has the CIELAB coordinates L* 99, a* -25, b* 69, which is yellow-green. With no shift it has L* 0, a* 0, b* 0, which is black. Daylight and the eye are the CIE's standards, D65 and the observer of 1931.

These are the most prominent peaks of the mean ε₂ between bands below 13 eV, after smoothing by 0.1 eV. The shares are those of the transitions within 0.25 eV of each, by the shells on which they start and end.

| Energy (eV) | ε₂ | Largest shares |
| --- | --- | --- |
| 4.38 | 4.68 | Pd d → Pd d 33%, Pd d → Cl p 22% and Cl p → Pd d 15% |
| 7.84 | 2.38 | Pd d → Cl p 19%, Cl p → Cl p 13% and Pd d → Pd p 12% |
| 11.14 | 3.71 | Cl p → Cl p 18% and Pd d → Cl p 14% |

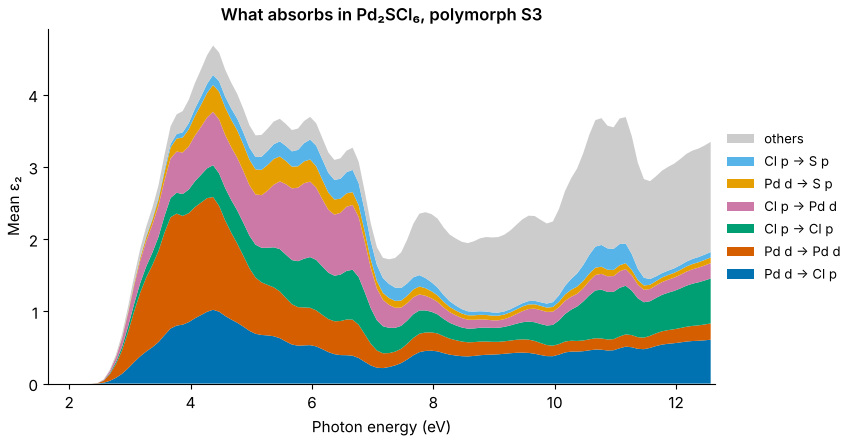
The mean ε₂, moved up by 1.22 eV to HSE06's gap, smoothed by 0.1 eV and split by the shells on which its transitions start and end. The shares are those at the coarser mesh's points, by the states' weights in the atoms' spheres.

#### Energy loss and films

A fast electron loses energy in proportion to −Im(1/ε), which peaks at a plasmon, where ε₁ passes through zero. A peak at which ε₁ stays far from zero comes from transitions between bands, and the main plasmon can lie above the range shown. Local fields, which are left out, move such peaks, and transitions above 30 eV count here only by their static part. The curve is highest near the end of its range, and isn't reliable there, since local fields can damp such a rise strongly and the calculated bands are running out.

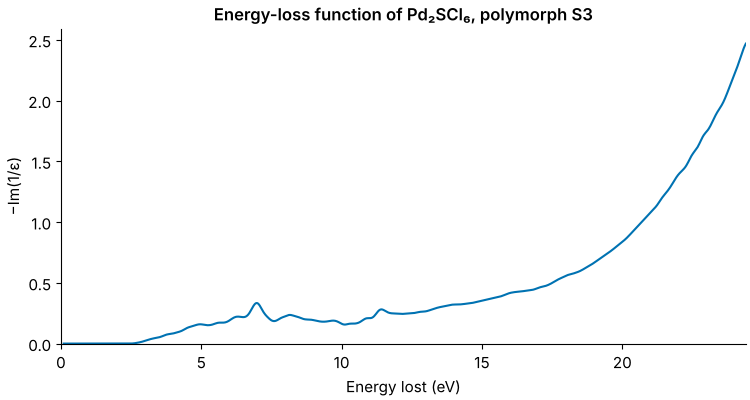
The loss function of the mean permittivity, as fast electrons would see it at small angles, moved up by 1.22 eV to HSE06's gap, smoothed by 0.1 eV.

A free-standing film of thickness d passes the share |(1 − r²) e^(iδ) / (1 − r² e^(2iδ))|² of the light, with r = (√ε − 1)/(√ε + 1) and δ = 2π √ε d/λ. The table gives it in %, for the mean permittivity.

| Wavelength (nm) | 50 nm | 200 nm | 1000 nm |
| --- | --- | --- | --- |
| 193 | 5.1 | 0.0 | 0.0 |
| 248 | 9.0 | 0.0 | 0.0 |
| 355 | 26.9 | 1.7 | 0.0 |
| 405 | 36.3 | 10.8 | 0.0 |
| 486 | 48.9 | 99.6 | 91.3 |
| 589 | 56.2 | 54.4 | 81.4 |
| 656 | 60.5 | 58.0 | 94.1 |
| 1064 | 78.6 | 82.7 | 91.6 |
| 1550 | 88.4 | 58.7 | 79.5 |
| 2500 | 95.1 | 64.1 | 70.8 |

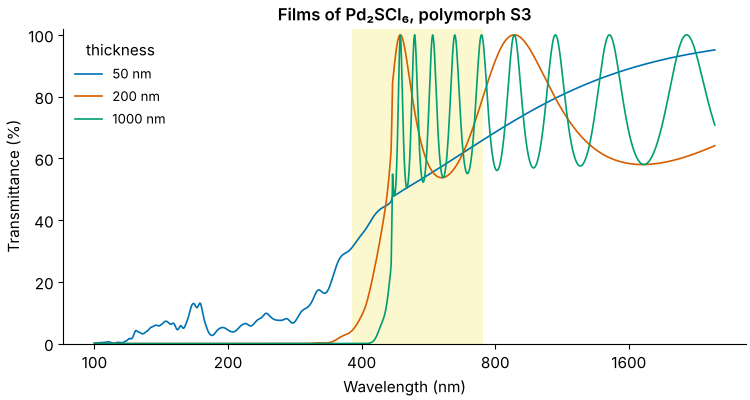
The transmittance of free-standing films of fine grains, with their interference fringes, moved up by 1.22 eV to HSE06's gap. Yellow marks the visible range.

#### Refractive index

Under the gap the principal indices are the roots of the tensor's eigenvalues, and the birefringence is the greatest less the least. The lattice's part, which lowers the index in the infrared, is left out.

| Wavelength (nm) | Least | Middle | Greatest | Mean | Birefringence |
| --- | --- | --- | --- | --- | --- |
| 589 | 2.210 | 2.272 | 2.430 | 2.304 | 0.220 |
| 656 | 2.176 | 2.233 | 2.386 | 2.265 | 0.211 |
| 1064 | 2.108 | 2.155 | 2.298 | 2.187 | 0.190 |
| 1550 | 2.090 | 2.134 | 2.275 | 2.166 | 0.185 |
| 2500 | 2.081 | 2.124 | 2.262 | 2.156 | 0.182 |
| 5000 | 2.077 | 2.119 | 2.257 | 2.151 | 0.180 |

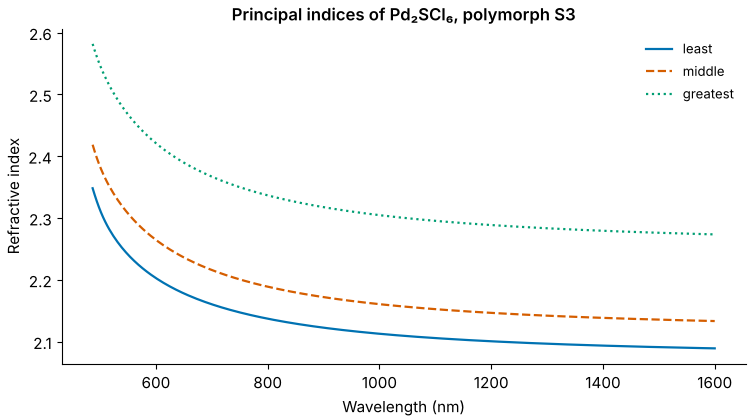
The three principal refractive indices where the crystal doesn't absorb by direct transitions, moved up by 1.22 eV to HSE06's gap. The lattice's part is left out.

Up to 1.99 eV the mean permittivity fits Sellmeier's form n² = 2.9147 + 1.7103 λ²/(λ² − 0.09940), with λ in µm, and misses by 3.5e-04 as a root mean square. From it come the group index, n − λ dn/dλ, and the dispersion of the group velocity, λ³/(2πc²) d²n/dλ². The lattice's part, which turns the dispersion negative in the infrared, is left out.

| Wavelength (nm) | Index | Group index | Dispersion (fs²/mm) |
| --- | --- | --- | --- |
| 656 | 2.267 | 2.562 | 1394 |
| 1064 | 2.189 | 2.271 | 520 |
| 1550 | 2.168 | 2.203 | 308 |
| 2500 | 2.157 | 2.170 | 176 |

#### Excitons

The gap is indirect, so this is the exciton between the two band edges, and not the one that light makes directly. The band structure's run gave the edges' curvatures along x, y and z, as inverse masses in units of the free electron's: 0.084, 0.231, 0.026 for holes and 0.063, 0.987, 0.000 for electrons. Their means are 0.114 and 0.350, so the reduced mass is μ = 1/(0.114 + 0.350) = 2.157. With the electronic permittivity ε = 4.62, the hydrogen model binds an exciton by 13.606 eV × μ/ε² = 1372 meV, at a radius of 0.529 Å × ε/μ = 1.1 Å. That radius is under 8 Å, the least at which the model is trusted here, so the number only says that the exciton is tightly bound.

#### As a solar absorber

A film of thickness d with a mirror behind it absorbs the share 1 − exp(−2αd) of each energy in the standard spectrum AM1.5G (ASTM G173, 1000 W/m²), which gives its short-circuit current J. Its dark current is taken as the emission of a perfect absorber with its gap of 2.5932 eV, without spin–orbit coupling, at 300 K: J₀ = 2πq (kT)³ (x² + 2x + 2) exp(−x)/(h³c²) = 7.67e-38 mA/cm², with q the electron's charge and x the gap over kT. So a weak edge lowers the current, and isn't allowed to raise the open-circuit voltage, V = kT ln(J/J₀ + 1)/q. The efficiency is the greatest power on the diode's curve, J × V × the fill factor, over the sunlight's. All the sunlight above the gap would give 5.1 mA/cm² and 10.8%, which is Shockley and Queisser's limit. Defects, reflection and transport are left out.

| Thickness (nm) | J (mA/cm²) | Share of the light above the gap (%) | V (V) | Fill factor | Efficiency (%) |
| --- | --- | --- | --- | --- | --- |
| 50 | 1.98 | 39 | 2.227 | 0.937 | 4.1 |
| 100 | 2.75 | 54 | 2.235 | 0.937 | 5.8 |
| 200 | 3.46 | 68 | 2.241 | 0.938 | 7.3 |
| 500 | 4.17 | 81 | 2.246 | 0.938 | 8.8 |
| 1000 | 4.43 | 87 | 2.248 | 0.938 | 9.3 |
| 2000 | 4.51 | 88 | 2.248 | 0.938 | 9.5 |
| 5000 | 4.52 | 88 | 2.248 | 0.938 | 9.5 |

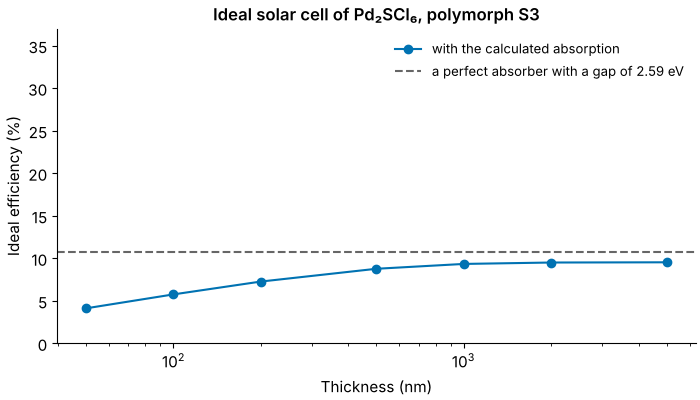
An ideal solar cell's efficiency against the film's thickness, with two passes of the light and a perfect absorber's dark current.

#### Error bars

Each value was found again from the coarser mesh's spectrum, and with the gap raised by its own error bar. Its error bar is the root of the sum of the two changes' squares. That covers the sampling of the Brillouin zone alone, and not along a₃, where both meshes have the same count. The last column has each value with r²SCAN+rVV10's own gap, and so shows how much it hangs on the functional. Neither covers excitons, local fields or the lattice's motion.

|  | Finer mesh | Coarser mesh | Gap raised by its error bar | ± | With no shift |
| --- | --- | --- | --- | --- | --- |
| Mean electronic permittivity after the shift | 4.625 | 4.626 | 4.618 | 0.007 | 5.550 |
| Least principal permittivity | 4.306 | 4.311 | 4.300 | 0.007 | 5.096 |
| Greatest principal permittivity | 5.085 | 5.085 | 5.077 | 0.008 | 6.176 |
| Mean index at 589 nm | 2.3039 | 2.3043 | 2.3007 | 0.0032 | – |
| Birefringence at 589 nm without local fields | 0.2200 | 0.2174 | 0.2193 | 0.0026 | – |
| Energy at which absorption first reaches 1 per µm (eV) | 2.660 | 2.657 | 2.669 | 0.010 | 1.523 |
| Absorption 0.5 eV above the least direct gap (1/µm) | 10.78 | 10.25 | 10.82 | 0.53 | 6.43 |
| Absorption 1 eV above the least direct gap (1/µm) | 25.31 | 26.37 | 25.40 | 1.06 | 16.48 |
| Ideal solar efficiency of a 500 nm film (%) | 8.77 | 8.84 | 8.60 | 0.18 | 28.17 |
| Ideal solar efficiency of a 2 µm film (%) | 9.51 | 9.52 | 9.31 | 0.20 | 31.10 |
| Solar limit of a perfect absorber with the same gap (%) | 10.80 | 10.80 | 10.57 | 0.23 | 33.61 |
| Reflectance at 589 nm (%) | 15.57 | 15.57 | 15.52 | 0.05 | 22.22 |

The error bar of HSE06's gaps is the 0.0119 eV between its two meshes, and covers the mesh alone.

#### Limits

The least gap is 0.05 eV under the least direct one, and absorption between the two, which needs a phonon, is left out.

The shift rests on HSE06. Another hybrid can give another gap, which the error bars don't cover.

The exciton's radius is too small for the hydrogen model, so its binding is only a rough size.

Local fields differ between the axes, so they can change the birefringence by far more than its error bar here. A self-consistent response to a field includes them, and this spectrum doesn't.

Gaussians at a few k-points give the absorption just above the edge as separate bumps, and what they spill under the least direct gap is cut from ε₂ but kept in ε₁. So the onset and any thin film's efficiency are rough.



Further known sources of error: the limited number of empty bands.

## Carrier masses of Pd2SCl6 (S3)

The bands are VASP's, in r²SCAN, with a Hubbard U where the polymorph has one.

The values are those of state S3, which stands for the polymorph.

### The bands

The cell, in Å, is the one relaxed in r²SCAN+rVV10, with 54 atoms. Tensors below are in its Cartesian frame, directions in square brackets are the nearest short multiples of its vectors, within 8°, and k-points are fractions of its reciprocal vectors.

```
    7.8260    -0.0004    -0.0162
    3.8575     7.9180    -0.0268
    1.5891     3.5472    21.3488
```

The density was found in r²SCAN without spin–orbit coupling, in VASP, with plane waves to 500 eV on a 4×4×2 mesh. rVV10, which serves the forces, is left out.

VASP printed these iterations, with the energy, its change and the residuals:

```
       N       E                     dE             d eps       ncg     rms          rms(c)
DAV:   1    -0.551176303985E+03   -0.55118E+03   -0.99139E+00 12328   0.999E+00    0.493E+00
DAV:   2    -0.551205724411E+03   -0.29420E-01   -0.76840E-01 20648   0.379E+00    0.373E+00
DAV:   3    -0.551211092855E+03   -0.53684E-02   -0.67996E-02 18352   0.176E+00    0.210E+00
DAV:   4    -0.551215780099E+03   -0.46872E-02   -0.35717E-02 19408   0.947E-01    0.327E-01
DAV:   5    -0.551215629178E+03    0.15092E-03   -0.43567E-03 18456   0.391E-01    0.174E-01
DAV:   6    -0.551215582089E+03    0.47089E-04   -0.55373E-04 11304   0.169E-01    0.818E-02
DAV:   7    -0.551215628578E+03   -0.46489E-04   -0.36943E-04  9472   0.934E-02    0.308E-02
DAV:   8    -0.551215634094E+03   -0.55155E-05   -0.12083E-04  7504   0.754E-02    0.192E-02
DAV:   9    -0.551215635451E+03   -0.13572E-05   -0.56996E-05  7344   0.389E-02
   1 F= -.55121564E+03 E0= -.55121564E+03  d E =-.335898E-40
```

Transport needs the bands' slopes within a few kT of each edge, which a uniform mesh smooths over where a valley is narrow. So the levels were found on a 6×6×2 mesh, and its spacing was then halved, up to three times, wherever a band bends sharply near an edge. That gave 53 distinct k-points, 40 of them on the uniform mesh. 37 valence and 15 conduction bands come within 1.2 eV of the edges, and BoltzTraP2 fitted each by a Fourier series that reaches 87 Å in real space. The density, the levels and the fit took 10697 s on 16 CPUs (AMD EPYC).

These are the levels in eV that VASP returned at those k-points, beginning with the nearest to either edge. V1 is the highest valence level and C1 the lowest conduction level.

| k | V3 | V2 | V1 | C1 | C2 | C3 |
| --- | --- | --- | --- | --- | --- | --- |
| (0.5, 0.5, 0) | 1.6959 | 1.8509 | 1.8756 | 3.3273 | 3.3678 | 3.4673 |
| (0.5, 0, 0.5) | 1.6598 | 1.7355 | 1.7880 | 3.2384 | 3.2852 | 3.3463 |
| (0.5, 0, 0.25) | 1.6654 | 1.7392 | 1.7852 | 3.2384 | 3.2849 | 3.3438 |
| (0.5, 0, 0) | 1.6697 | 1.7435 | 1.7818 | 3.2385 | 3.2845 | 3.3416 |
| (0.5, 0.5, 0.5) | 1.6939 | 1.8509 | 1.8754 | 3.3376 | 3.3658 | 3.4717 |
| (0.417, 0, 0) | 1.6784 | 1.7518 | 1.7907 | 3.2418 | 3.2889 | 3.3461 |
| (0.417, 0, 0.25) | 1.6773 | 1.7486 | 1.7933 | 3.2418 | 3.2907 | 3.3459 |
| (0.417, 0, 0.5) | 1.6719 | 1.7458 | 1.7958 | 3.2421 | 3.2894 | 3.3488 |
| (0.417, 0, −0.25) | 1.6732 | 1.7486 | 1.7935 | 3.2421 | 3.2876 | 3.3488 |
| (0.417, −0.083, 0) | 1.6691 | 1.7484 | 1.7868 | 3.2451 | 3.2909 | 3.3496 |
| (0.417, −0.083, 0.25) | 1.6687 | 1.7468 | 1.7891 | 3.2452 | 3.2919 | 3.3509 |
| (0.417, −0.083, −0.25) | 1.6630 | 1.7440 | 1.7897 | 3.2452 | 3.2900 | 3.3526 |
| (0.417, −0.083, 0.5) | 1.6625 | 1.7427 | 1.7917 | 3.2453 | 3.2910 | 3.3541 |
| (0.333, 0.333, 0) | 1.6929 | 1.8351 | 1.8680 | 3.3109 | 3.3620 | 3.4495 |
| (0.333, 0.333, 0.5) | 1.6905 | 1.8364 | 1.8670 | 3.3194 | 3.3556 | 3.4539 |
| (0.333, 0, 0) | 1.6948 | 1.7698 | 1.8104 | 3.2500 | 3.3013 | 3.3585 |
| (0.333, 0, 0.5) | 1.6909 | 1.7672 | 1.8131 | 3.2515 | 3.2997 | 3.3566 |
| (0.5, 0.083, 0.25) | 1.6645 | 1.7457 | 1.7912 | 3.2541 | 3.2981 | 3.3527 |
| (0.167, −0.167, 0) | 1.7026 | 1.7921 | 1.8247 | 3.2542 | 3.3105 | 3.3894 |
| (0.5, 0.083, 0.5) | 1.6608 | 1.7449 | 1.7932 | 3.2542 | 3.2981 | 3.3552 |
| (0.167, −0.167, 0.5) | 1.7028 | 1.7920 | 1.8252 | 3.2543 | 3.3114 | 3.3896 |
| (0.5, 0.083, 0) | 1.6679 | 1.7495 | 1.7888 | 3.2543 | 3.2970 | 3.3518 |
| (0.5, 0.083, −0.25) | 1.6649 | 1.7484 | 1.7910 | 3.2543 | 3.2971 | 3.3540 |
| (0.333, 0.5, 0.5) | 1.6790 | 1.8336 | 1.8584 | 3.3343 | 3.3669 | 3.4673 |
| (0.333, 0.5, 0) | 1.6814 | 1.8341 | 1.8580 | 3.3269 | 3.3674 | 3.4616 |
| (0.5, 0.333, 0) | 1.6856 | 1.8205 | 1.8544 | 3.3374 | 3.3646 | 3.4369 |
| (0.5, 0.333, 0.5) | 1.6815 | 1.8215 | 1.8542 | 3.3411 | 3.3653 | 3.4416 |
| (0, 0.167, 0.5) | 1.7000 | 1.7945 | 1.8277 | 3.2614 | 3.3398 | 3.4047 |
| (0.333, −0.167, 0) | 1.6689 | 1.7622 | 1.7989 | 3.2632 | 3.3081 | 3.3704 |
| (0.333, −0.167, 0.5) | 1.6683 | 1.7604 | 1.8013 | 3.2638 | 3.3062 | 3.3763 |
| (0.167, 0, 0.5) | 1.7026 | 1.7896 | 1.8318 | 3.2661 | 3.3297 | 3.3821 |
| (0, 0.167, 0) | 1.7028 | 1.7931 | 1.8285 | 3.2662 | 3.3296 | 3.4030 |
| (0, 0, 0.5) | 1.6852 | 1.7814 | 1.8206 | 3.2668 | 3.3504 | 3.3971 |
| (0.167, 0.333, 0) | 1.6816 | 1.8199 | 1.8469 | 3.2894 | 3.3547 | 3.4466 |
| (0.167, 0.333, 0.5) | 1.6797 | 1.8205 | 1.8465 | 3.2957 | 3.3444 | 3.4527 |
| (0.167, 0, 0) | 1.7087 | 1.7886 | 1.8321 | 3.2681 | 3.3307 | 3.3903 |
| (0.333, 0.167, 0) | 1.6932 | 1.8000 | 1.8440 | 3.3016 | 3.3479 | 3.4006 |
| (0.167, 0.167, 0) | 1.6885 | 1.8003 | 1.8437 | 3.2846 | 3.3520 | 3.4184 |
| (0.333, 0.167, 0.5) | 1.6905 | 1.8018 | 1.8435 | 3.3050 | 3.3431 | 3.3988 |
| (0.167, 0.167, 0.5) | 1.6812 | 1.8025 | 1.8426 | 3.2842 | 3.3460 | 3.4162 |
| (0, 0, 0) | 1.7021 | 1.7789 | 1.8217 | 3.2772 | 3.3371 | 3.3882 |
| (0.167, 0.5, 0.5) | 1.6732 | 1.8152 | 1.8353 | 3.3311 | 3.3702 | 3.4630 |
| (0.167, 0.5, 0) | 1.6746 | 1.8161 | 1.8341 | 3.3309 | 3.3697 | 3.4502 |
| (0, 0.333, 0.5) | 1.6901 | 1.8139 | 1.8331 | 3.2938 | 3.3478 | 3.4301 |
| (0, 0.333, 0) | 1.6889 | 1.8139 | 1.8328 | 3.2923 | 3.3495 | 3.4327 |
| (0, 0.5, 0.5) | 1.6844 | 1.8181 | 1.8325 | 3.3324 | 3.3734 | 3.4635 |
| (0, 0.5, 0) | 1.6846 | 1.8199 | 1.8302 | 3.3367 | 3.3774 | 3.4437 |
| (0.333, −0.333, 0) | 1.6584 | 1.7911 | 1.8238 | 3.3348 | 3.3602 | 3.4215 |
| (0.167, −0.333, 0.5) | 1.6796 | 1.8007 | 1.8237 | 3.3104 | 3.3506 | 3.4344 |
| (0.333, −0.333, 0.5) | 1.6542 | 1.7928 | 1.8237 | 3.3331 | 3.3608 | 3.4347 |
| (0.167, −0.333, 0) | 1.6779 | 1.7999 | 1.8234 | 3.3121 | 3.3505 | 3.4204 |
| (0.5, 0.167, 0.5) | 1.6632 | 1.7675 | 1.8087 | 3.2911 | 3.3270 | 3.3790 |
| (0.5, 0.167, 0) | 1.6672 | 1.7667 | 1.8075 | 3.2913 | 3.3257 | 3.3771 |

BoltzTraP2 returned 1.8756 eV for the valence band's top and 3.2384 eV for the conduction band's bottom. Their difference is a gap of 1.363 eV, against 1.373 eV in the run that relaxed the cell, which had rVV10 and other settings. A semilocal gap is too narrow, and a hybrid functional widens it by mixing in exact exchange. In separate runs in our DFT code, the dielectric-dependent hybrid of r²SCAN made this state's gap 1.865 eV wider than r²SCAN did, so for transport the two sides were moved that much further apart. That matters only for carriers that heat excites across it, and leaves the masses as they are.

A series can swing between its points, so 40 further k-points beside the edges were calculated and kept out of the fit:

| k | V1 calculated | V1 fitted | C1 calculated | C1 fitted |
| --- | --- | --- | --- | --- |
| (0.162, −0.159, 0.035) | 1.8255 | 1.8254 | 3.2537 | 3.2534 |
| (0.193, −0.185, 0.026) | 1.8209 | 1.8209 | 3.2581 | 3.2584 |
| (0.183, −0.119, −0.095) | 1.8250 | 1.8250 | 3.2493 | 3.2502 |
| (0.235, −0.205, −0.176) | 1.8141 | 1.8143 | 3.2659 | 3.2671 |
| (0.329, 0.007, 0.035) | 1.8127 | 1.8128 | 3.2524 | 3.2524 |
| (0.359, −0.019, 0.026) | 1.8011 | 1.8011 | 3.2435 | 3.2436 |
| (0.349, 0.047, −0.095) | 1.8153 | 1.8153 | 3.2621 | 3.2621 |
| (0.401, −0.038, −0.176) | 1.7917 | 1.7916 | 3.2398 | 3.2398 |
| (0.329, 0.007, −0.464) | 1.8152 | 1.8152 | 3.2540 | 3.2539 |
| (0.359, −0.019, −0.474) | 1.8049 | 1.8048 | 3.2446 | 3.2447 |
| (0.349, 0.047, 0.405) | 1.8167 | 1.8168 | 3.2636 | 3.2634 |
| (0.401, −0.038, 0.324) | 1.7935 | 1.7935 | 3.2398 | 3.2398 |
| (0.329, 0.341, 0.035) | 1.8678 | 1.8681 | 3.3106 | 3.3103 |
| (0.359, 0.315, 0.026) | 1.8666 | 1.8669 | 3.3165 | 3.3164 |
| (0.349, 0.381, −0.095) | 1.8707 | 1.8701 | 3.3136 | 3.3147 |
| (0.401, 0.295, −0.176) | 1.8621 | 1.8611 | 3.3233 | 3.3251 |
| (0.329, 0.341, −0.464) | 1.8674 | 1.8671 | 3.3180 | 3.3185 |
| (0.359, 0.315, −0.474) | 1.8661 | 1.8659 | 3.3231 | 3.3236 |
| (0.349, 0.381, 0.405) | 1.8689 | 1.8697 | 3.3232 | 3.3226 |
| (0.401, 0.295, 0.324) | 1.8597 | 1.8609 | 3.3299 | 3.3288 |
| (0.329, −0.493, −0.464) | 1.8563 | 1.8564 | 3.3356 | 3.3353 |
| (0.359, 0.481, −0.474) | 1.8651 | 1.8652 | 3.3329 | 3.3326 |
| (0.349, −0.453, 0.405) | 1.8537 | 1.8528 | 3.3383 | 3.3396 |
| (0.401, 0.462, 0.324) | 1.8716 | 1.8721 | 3.3298 | 3.3302 |
| (0.495, 0.007, 0.035) | 1.7821 | 1.7820 | 3.2386 | 3.2387 |
| (−0.474, −0.019, 0.026) | 1.7840 | 1.7840 | 3.2406 | 3.2406 |
| (−0.484, 0.047, −0.095) | 1.7837 | 1.7837 | 3.2425 | 3.2425 |
| (−0.432, −0.038, −0.176) | 1.7944 | 1.7943 | 3.2484 | 3.2484 |
| (0.495, 0.007, −0.464) | 1.7881 | 1.7880 | 3.2386 | 3.2386 |
| (−0.474, −0.019, −0.474) | 1.7897 | 1.7897 | 3.2406 | 3.2405 |
| (−0.484, 0.047, 0.405) | 1.7885 | 1.7886 | 3.2424 | 3.2423 |
| (−0.432, −0.038, 0.324) | 1.7964 | 1.7965 | 3.2489 | 3.2488 |
| (0.495, −0.493, 0.035) | 1.8755 | 1.8755 | 3.3275 | 3.3275 |
| (−0.474, 0.481, 0.026) | 1.8742 | 1.8742 | 3.3284 | 3.3286 |
| (−0.484, −0.453, −0.095) | 1.8742 | 1.8746 | 3.3292 | 3.3294 |
| (−0.432, 0.462, −0.176) | 1.8687 | 1.8681 | 3.3321 | 3.3336 |
| (0.495, −0.493, −0.464) | 1.8752 | 1.8753 | 3.3375 | 3.3376 |
| (−0.474, 0.481, −0.474) | 1.8741 | 1.8741 | 3.3379 | 3.3380 |
| (−0.484, −0.453, 0.405) | 1.8747 | 1.8744 | 3.3361 | 3.3368 |
| (−0.432, 0.462, 0.324) | 1.8675 | 1.8681 | 3.3392 | 3.3384 |

Over all the bands, weighted by how near each level is to its edge, the root mean square miss is 1.1 meV. The series doesn't overshoot the calculated edges.

### Valleys and band edges

A valley is a minimum of a band's distance from the gap. Minima with a barrier of under 15 meV between them count as one valley, which is placed at a point of symmetry if it holds one, and its depth is that of its lowest point. These lie within 0.3 eV of their edge. Copies are those that symmetry makes, less any that are joined in that way, and more copies or bands hold more carriers at the same energy.

| Carriers | k | Depth (eV) | Copies | Bands |
| --- | --- | --- | --- | --- |
| holes | (0.5, 0.5, 0) | 0.000 | 1 | 1 |
| holes | (0.5, 0.5, 0.5) | 0.025 | 1 | 1 |
| holes | (0, 0, 0) | 0.164 | 1 | 1 |
| holes | (0, 0, 0) | 0.202 | 1 | 1 |
| holes | (0, 0, 0.5) | 0.221 | 1 | 1 |
| holes | (0, 0, 0) | 0.277 | 1 | 1 |
| electrons | (0.5, 0, 0.5) | 0.000 | 1 | 1 |
| electrons | (0.5, 0, 0) | 0.046 | 1 | 1 |
| electrons | (0.5, 0, 0) | 0.103 | 1 | 1 |
| electrons | (0.5, 0, 0.5) | 0.173 | 1 | 1 |
| electrons | (0, 0, 0.5) | 0.203 | 1 | 1 |
| electrons | (0, 0, 0.5) | 0.236 | 1 | 1 |

The highest valence band is 0.09 eV wide among the calculated points, and the lowest conduction band 0.10 eV.

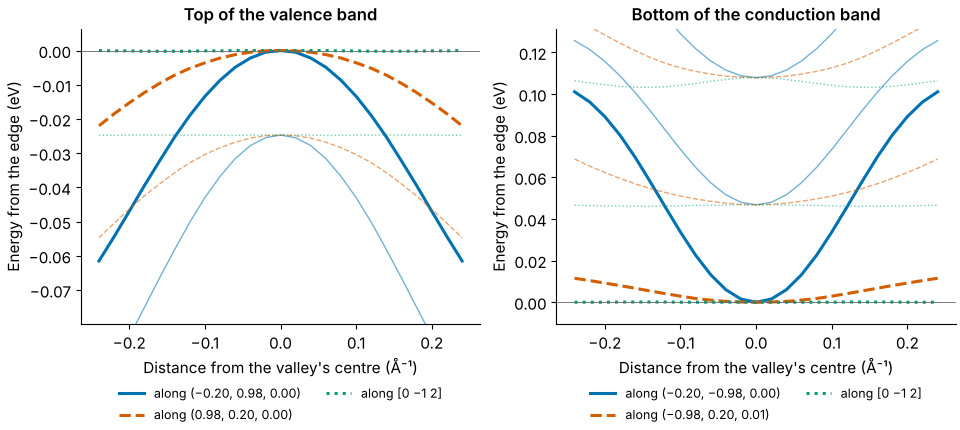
The interpolated bands of Pd2SCl6 (S3) near each edge, in r²SCAN, along the three principal axes of that side's conductivity. Thick lines are the band at the edge, and thin ones any of the next three that come into view. The two panels have their own scales.

The band at the holes' edge, in eV from that edge, through k = (0.5, 0.5, 0):

| Distance (Å⁻¹) | Along (−0.20, 0.98, 0.00) | Along (0.98, 0.20, 0.00) | Along [0 −1 2] |
| --- | --- | --- | --- |
| −0.24 | −0.0615 | −0.0220 | 0.0000 |
| −0.22 | −0.0544 | −0.0185 | −0.0001 |
| −0.20 | −0.0470 | −0.0153 | −0.0001 |
| −0.18 | −0.0395 | −0.0123 | −0.0002 |
| −0.16 | −0.0323 | −0.0096 | −0.0002 |
| −0.14 | −0.0253 | −0.0072 | −0.0002 |
| −0.12 | −0.0190 | −0.0052 | −0.0002 |
| −0.10 | −0.0134 | −0.0036 | −0.0001 |
| −0.08 | −0.0087 | −0.0022 | −0.0001 |
| −0.06 | −0.0049 | −0.0012 | 0.0000 |
| −0.04 | −0.0022 | −0.0005 | 0.0000 |
| −0.02 | −0.0005 | −0.0001 | 0.0000 |
| 0.00 | 0.0000 | 0.0000 | 0.0000 |
| 0.02 | −0.0005 | −0.0001 | 0.0000 |
| 0.04 | −0.0022 | −0.0005 | 0.0000 |
| 0.06 | −0.0049 | −0.0012 | 0.0000 |
| 0.08 | −0.0087 | −0.0022 | −0.0001 |
| 0.10 | −0.0134 | −0.0036 | −0.0001 |
| 0.12 | −0.0190 | −0.0052 | −0.0002 |
| 0.14 | −0.0253 | −0.0072 | −0.0002 |
| 0.16 | −0.0323 | −0.0096 | −0.0002 |
| 0.18 | −0.0395 | −0.0123 | −0.0002 |
| 0.20 | −0.0470 | −0.0153 | −0.0001 |
| 0.22 | −0.0544 | −0.0185 | −0.0001 |
| 0.24 | −0.0615 | −0.0220 | 0.0000 |

Its rise is its mean move away from the gap at ±0.04 Å⁻¹, and a parabola has m/mₑ = 3.81 eV Å² × k² over that rise. These masses are the fitted series' at this one point, and the next section's average over all the warm carriers. A rise that is smaller than the fit's miss of 1.1 meV gives only a rough one.

| Along | Rise (meV) | Mass (mₑ) |
| --- | --- | --- |
| (−0.20, 0.98, 0.00) | 2.20 | 2.8 |
| (0.98, 0.20, 0.00) | 0.50 | 12 |
| [0 −1 2] | 0.00 | flat |

The band at the electrons' edge, in eV from that edge, through k = (0.5, 0, 0.5):

| Distance (Å⁻¹) | Along (−0.20, −0.98, 0.00) | Along (−0.98, 0.20, 0.01) | Along [0 −1 2] |
| --- | --- | --- | --- |
| −0.24 | 0.1011 | 0.0115 | 0.0000 |
| −0.22 | 0.0962 | 0.0104 | 0.0000 |
| −0.20 | 0.0892 | 0.0092 | 0.0000 |
| −0.18 | 0.0803 | 0.0080 | 0.0001 |
| −0.16 | 0.0697 | 0.0067 | 0.0001 |
| −0.14 | 0.0579 | 0.0054 | 0.0001 |
| −0.12 | 0.0457 | 0.0041 | 0.0001 |
| −0.10 | 0.0337 | 0.0029 | 0.0000 |
| −0.08 | 0.0226 | 0.0018 | 0.0000 |
| −0.06 | 0.0132 | 0.0010 | 0.0000 |
| −0.04 | 0.0060 | 0.0004 | 0.0000 |
| −0.02 | 0.0015 | 0.0001 | 0.0000 |
| 0.00 | 0.0000 | 0.0000 | 0.0000 |
| 0.02 | 0.0015 | 0.0001 | 0.0000 |
| 0.04 | 0.0060 | 0.0004 | 0.0000 |
| 0.06 | 0.0132 | 0.0010 | 0.0000 |
| 0.08 | 0.0226 | 0.0018 | 0.0000 |
| 0.10 | 0.0337 | 0.0029 | 0.0000 |
| 0.12 | 0.0457 | 0.0041 | 0.0001 |
| 0.14 | 0.0579 | 0.0054 | 0.0001 |
| 0.16 | 0.0697 | 0.0067 | 0.0001 |
| 0.18 | 0.0803 | 0.0080 | 0.0001 |
| 0.20 | 0.0892 | 0.0092 | 0.0000 |
| 0.22 | 0.0962 | 0.0104 | 0.0000 |
| 0.24 | 0.1011 | 0.0115 | 0.0000 |

Its rises and masses are found in the same way. A rise that is smaller than the fit's miss gives only a rough mass.

| Along | Rise (meV) | Mass (mₑ) |
| --- | --- | --- |
| (−0.20, −0.98, 0.00) | 6.00 | 1.0 |
| (−0.98, 0.20, 0.01) | 0.40 | 15 |
| [0 −1 2] | 0.00 | flat |

### Effective masses

The mass that counts for conduction averages over every valley and band that the carriers occupy. With one time τ between collisions, σ = ne²τ/m, so the calculated σ/τ and n give the tensor 1/m without any knowledge of τ.

For holes at 300 K, BoltzTraP2 returned these densities and conductivities, with σ/τ in 10¹⁶ S/(m s):

| Fermi level into the band (eV) | Holes per cm³ | xx | xy | xz | yy | yz | zz |
| --- | --- | --- | --- | --- | --- | --- | --- |
| −0.280 | 1.01×10¹⁶ | 0.0015 | −0.0005 | 0.0000 | 0.0039 | 0.0000 | 0.0000 |
| −0.260 | 2.19×10¹⁶ | 0.0032 | −0.0011 | 0.0000 | 0.0084 | 0.0000 | 0.0000 |
| −0.240 | 4.75×10¹⁶ | 0.0069 | −0.0024 | 0.0000 | 0.0182 | 0.0000 | 0.0000 |
| −0.220 | 1.03×10¹⁷ | 0.0150 | −0.0052 | 0.0000 | 0.0395 | −0.0001 | 0.0001 |
| −0.200 | 2.23×10¹⁷ | 0.0324 | −0.0113 | 0.0000 | 0.0856 | −0.0002 | 0.0002 |
| −0.180 | 4.84×10¹⁷ | 0.0703 | −0.0246 | −0.0001 | 0.1854 | −0.0004 | 0.0004 |
| −0.160 | 1.05×10¹⁸ | 0.1523 | −0.0532 | −0.0002 | 0.4017 | −0.0008 | 0.0009 |
| −0.140 | 2.27×10¹⁸ | 0.3296 | −0.1150 | −0.0003 | 0.8694 | −0.0018 | 0.0019 |
| −0.120 | 4.92×10¹⁸ | 0.7122 | −0.2481 | −0.0007 | 1.8787 | −0.0039 | 0.0042 |
| −0.100 | 1.06×10¹⁹ | 1.5334 | −0.5324 | −0.0016 | 4.0456 | −0.0085 | 0.0090 |
| −0.080 | 2.28×10¹⁹ | 3.2763 | −1.1295 | −0.0034 | 8.6461 | −0.0181 | 0.0194 |
| −0.060 | 4.85×10¹⁹ | 6.8895 | −2.3393 | −0.0072 | 18.1904 | −0.0381 | 0.0413 |

Between those rows, the 1.0×10¹⁷ holes per cm³ of a net doping of 10¹⁷ have this σ/τ, in the same unit:

```
    0.014522    -0.005073    -0.000015
   -0.005073     0.038306    -0.000080
   -0.000015    -0.000080     0.000085
```

Dividing by ne²/mₑ = 0.2818, also in that unit, gives 1/m in 1/mₑ:

```
    0.05153    -0.01800    -0.00005
   -0.01800     0.13594    -0.00028
   -0.00005    -0.00028     0.00030
```

Its principal masses are 7.2 along (−0.20, 0.98, 0.00), 21 along (0.98, 0.20, 0.00) and over 30 along [0 −1 2]. The conductivity mass of grains side by side is their harmonic mean, 16.0 mₑ. The Fermi level lies 0.221 eV from the edge, inside the gap, where one parabolic band of free electrons would hold 4.90×10¹⁵ per cm³. The density-of-states mass is therefore (1.00×10¹⁷/4.90×10¹⁵)^(2/3) = 7.46 mₑ.

With four different tenths of the k-points left out of the fit, though never the two at the edges, the conductivity mass is 15.99, 16.04, 15.93 and 15.99. Its largest change, 0.066 mₑ, is taken as the error from the sampling.

For electrons at 300 K, BoltzTraP2 returned these densities and conductivities, with σ/τ in 10¹⁶ S/(m s):

| Fermi level into the band (eV) | Electrons per cm³ | xx | xy | xz | yy | yz | zz |
| --- | --- | --- | --- | --- | --- | --- | --- |
| −0.270 | 1.05×10¹⁶ | 0.0014 | 0.0021 | 0.0000 | 0.0114 | 0.0000 | 0.0001 |
| −0.250 | 2.28×10¹⁶ | 0.0030 | 0.0046 | 0.0000 | 0.0246 | −0.0001 | 0.0002 |
| −0.230 | 4.94×10¹⁶ | 0.0066 | 0.0100 | −0.0001 | 0.0534 | −0.0002 | 0.0004 |
| −0.210 | 1.07×10¹⁷ | 0.0142 | 0.0217 | −0.0002 | 0.1158 | −0.0004 | 0.0009 |
| −0.190 | 2.32×10¹⁷ | 0.0308 | 0.0471 | −0.0004 | 0.2509 | −0.0008 | 0.0020 |
| −0.170 | 5.03×10¹⁷ | 0.0667 | 0.1020 | −0.0009 | 0.5436 | −0.0017 | 0.0043 |
| −0.150 | 1.09×10¹⁸ | 0.1445 | 0.2209 | −0.0019 | 1.1771 | −0.0036 | 0.0093 |
| −0.130 | 2.36×10¹⁸ | 0.3128 | 0.4778 | −0.0040 | 2.5459 | −0.0078 | 0.0202 |
| −0.110 | 5.10×10¹⁸ | 0.6757 | 1.0316 | −0.0087 | 5.4918 | −0.0169 | 0.0437 |
| −0.090 | 1.10×10¹⁹ | 1.4536 | 2.2166 | −0.0187 | 11.7808 | −0.0362 | 0.0940 |
| −0.070 | 2.35×10¹⁹ | 3.1008 | 4.7159 | −0.0399 | 24.9778 | −0.0768 | 0.2009 |
| −0.050 | 4.94×10¹⁹ | 6.5005 | 9.8319 | −0.0835 | 51.7103 | −0.1594 | 0.4227 |

Between those rows, the 1.0×10¹⁷ electrons per cm³ of a net doping of 10¹⁷ have this σ/τ, in the same unit:

```
    0.013269     0.020280    -0.000171
    0.020280     0.108114    -0.000332
   -0.000171    -0.000332     0.000857
```

Dividing by ne²/mₑ = 0.2818, also in that unit, gives 1/m in 1/mₑ:

```
    0.04709     0.07197    -0.00061
    0.07197     0.38366    -0.00118
   -0.00061    -0.00118     0.00304
```

Its principal masses are 2.5 along (0.20, 0.98, 0.00), over 30 along (0.98, −0.20, −0.01) and over 30 along [0 −1 2]. The conductivity mass of grains side by side is their harmonic mean, 6.92 mₑ. The Fermi level lies 0.212 eV from the edge, inside the gap, where one parabolic band of free electrons would hold 6.95×10¹⁵ per cm³. The density-of-states mass is therefore (1.00×10¹⁷/6.95×10¹⁵)^(2/3) = 5.92 mₑ.

With four different tenths of the k-points left out of the fit, though never the two at the edges, the conductivity mass is 6.968, 6.920, 7.125 and 6.916. Its largest change, 0.21 mₑ, is taken as the error from the sampling. BoltzTraP2's four fits and sums, for both carriers, took 17 s on 4 CPUs (Intel Xeon).

Hotter carriers reach further from the edge, where a band is no longer a parabola and other valleys begin:

| Carriers | T (K) | Lightest | Middle | Heaviest | Conductivity mass | Density-of-states mass |
| --- | --- | --- | --- | --- | --- | --- |
| holes | 300 | 7.16 | 20.9 | over 30 | 16.0 | 7.46 |
| holes | 600 | 13.8 | over 30 | over 30 | 29.7 | 6.49 |
| holes | 900 | 22.0 | over 30 | over 30 | over 30 | 5.82 |
| electrons | 300 | 2.51 | over 30 | over 30 | 6.92 | 5.92 |
| electrons | 600 | 4.91 | over 30 | over 30 | 13.0 | 5.53 |
| electrons | 900 | 7.58 | over 30 | over 30 | 18.8 | 5.23 |

### The undoped crystal

A band holds carriers as N = 2(m kT/2πħ²)^(3/2) levels at its edge would, with m the density-of-states mass above. Heat then excites nᵢ = √(N_c N_v) exp(−E_g/2kT) of each kind. The gap is 1.363 + 1.865 = 3.228 eV, with the correction from the dielectric-dependent hybrid of r²SCAN, and is kept at its value for atoms at rest. Hybrids differ in how much exact exchange they mix in, and so in the gap. In the calculation of this polymorph's optics, HSE06 widens it by 2.593 − 1.373 = 1.220 eV. That would multiply nᵢ at 300 K by exp((1.865 − 1.220) eV/2kT), which is about 2.6×10⁵, and shows how uncertain nᵢ is.

| T (K) | N_c (per cm³) | N_v (per cm³) | E_g/2kT | nᵢ (per cm³) | Fermi level above the valence top (eV) |
| --- | --- | --- | --- | --- | --- |
| 300 | 3.61×10²⁰ | 5.12×10²⁰ | 62.43 | 3.32×10⁻⁷ | 1.618 |
| 600 | 9.23×10²⁰ | 1.17×10²¹ | 31.21 | 2.89×10⁷ | 1.620 |
| 900 | 1.56×10²¹ | 1.83×10²¹ | 20.81 | 1.55×10¹² | 1.620 |

### Limits

A mass's error bar is its largest change when a tenth of the k-points is left out of the fit. That covers the sampling alone, and not the functional or the model. Spin–orbit coupling is left out of S3, though heavy elements make up much of a band edge in the run that relaxed the cell, so that side's mass is uncertain. No Boltzmann mobility is given for holes. The holes' conductivity mass is over 3 electron masses, so they would go only about an atomic spacing between collisions, and band transport doesn't describe them. No Boltzmann mobility is given for electrons. The electrons' conductivity mass is over 3 electron masses, so they would go only about an atomic spacing between collisions, and band transport doesn't describe them. Whether the crystal can be doped is a question for its defects.

## Thermoelectric transport in Pd2SCl6 (S3)

The bands are VASP's, in r²SCAN, with a Hubbard U where the polymorph has one.

The values are those of state S3, which stands for the polymorph. The bands, and any rates of scattering, are those of the calculation of the carriers.

### From the bands alone

The Seebeck coefficient S is the mean entropy that a carrier takes with it, over its charge. It depends on how the time between collisions changes with energy, and not on its size, so with few carriers, all of one kind, the bands nearly settle it. Rigid bands are filled to each doping. Two simple models show how much it hangs on the scattering: one time for all carriers, and a rate in proportion to the density of states, as sound waves give. σ/τ is the conductivity for each second of that one time. A mean S is tr(σS)/tr σ, in which each direction counts by its conductivity, so off-diagonal terms can put it outside the three entries shown. The second model's rate can turn the sign of S, which is that model's doing and no prediction. Where heat excites about as many carriers as the doping gives, electrons and holes cancel in S, which then hangs on the gap and on the ratio of their times.

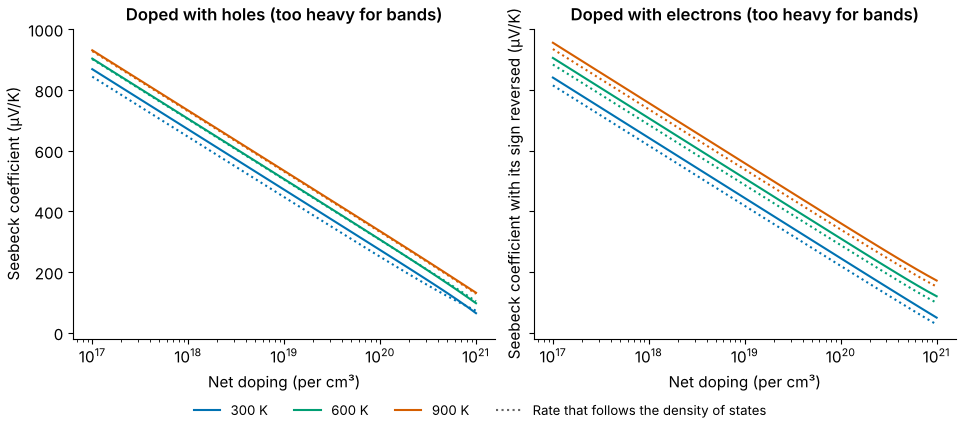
The Seebeck coefficient of Pd2SCl6 (S3) from its bands alone, for grains side by side. Solid lines give every carrier the same time between collisions, and dotted ones a rate of scattering in proportion to the density of states. Where the carriers are too heavy for bands, the values are only formal.

With holes, which are too heavy for band transport, so that these are formal values, BoltzTraP2's sums give the following, with S in μV/K:

| T (K) | Net doping per cm³ | Fermi level into the band (eV) | S xx | S yy | S zz | Mean S | Mean S in the second model | σ/τ (S/(m s)) |
| --- | --- | --- | --- | --- | --- | --- | --- | --- |
| 300 | 10¹⁷ | −0.221 | +872 | +870 | +972 | +868 | +843 | 1.76×10¹⁴ |
| 300 | 3×10¹⁷ | −0.192 | +777 | +775 | +877 | +773 | +749 | 5.29×10¹⁴ |
| 300 | 10¹⁸ | −0.161 | +673 | +672 | +774 | +670 | +645 | 1.76×10¹⁵ |
| 300 | 3×10¹⁸ | −0.133 | +579 | +577 | +679 | +575 | +550 | 5.28×10¹⁵ |
| 300 | 10¹⁹ | −0.102 | +475 | +473 | +575 | +471 | +447 | 1.76×10¹⁶ |
| 300 | 3×10¹⁹ | −0.073 | +380 | +378 | +481 | +376 | +352 | 5.22×10¹⁶ |
| 300 | 10²⁰ | −0.040 | +276 | +274 | +379 | +272 | +250 | 1.68×10¹⁷ |
| 300 | 3×10²⁰ | −0.008 | +181 | +177 | +287 | +177 | +160 | 4.61×10¹⁷ |
| 300 | 10²¹ | +0.036 | +72 | +62 | +193 | +64 | +72 | 1.12×10¹⁸ |
| 600 | 10¹⁷ | −0.485 | +911 | +898 | +1139 | +903 | +901 | 9.48×10¹³ |
| 600 | 3×10¹⁷ | −0.428 | +817 | +803 | +1045 | +808 | +806 | 2.84×10¹⁴ |
| 600 | 10¹⁸ | −0.365 | +713 | +699 | +941 | +704 | +703 | 9.48×10¹⁴ |
| 600 | 3×10¹⁸ | −0.309 | +618 | +605 | +846 | +610 | +608 | 2.84×10¹⁵ |
| 600 | 10¹⁹ | −0.246 | +514 | +501 | +743 | +506 | +504 | 9.45×10¹⁵ |
| 600 | 3×10¹⁹ | −0.189 | +419 | +406 | +648 | +411 | +409 | 2.82×10¹⁶ |
| 600 | 10²⁰ | −0.125 | +315 | +301 | +544 | +306 | +305 | 9.18×10¹⁶ |
| 600 | 3×10²⁰ | −0.065 | +219 | +203 | +450 | +209 | +210 | 2.58×10¹⁷ |
| 600 | 10²¹ | +0.013 | +110 | +87 | +346 | +97 | +103 | 6.74×10¹⁷ |
| 900 | 10¹⁷ | −0.761 | +941 | +919 | +1147 | +930 | +927 | 6.16×10¹³ |
| 900 | 3×10¹⁷ | −0.676 | +846 | +825 | +1052 | +836 | +833 | 1.85×10¹⁴ |
| 900 | 10¹⁸ | −0.583 | +742 | +721 | +948 | +732 | +729 | 6.16×10¹⁴ |
| 900 | 3×10¹⁸ | −0.497 | +648 | +626 | +853 | +637 | +634 | 1.85×10¹⁵ |
| 900 | 10¹⁹ | −0.404 | +544 | +522 | +750 | +533 | +531 | 6.14×10¹⁵ |
| 900 | 3×10¹⁹ | −0.318 | +449 | +427 | +655 | +438 | +436 | 1.83×10¹⁶ |
| 900 | 10²⁰ | −0.224 | +345 | +323 | +550 | +334 | +332 | 6.00×10¹⁶ |
| 900 | 3×10²⁰ | −0.134 | +250 | +226 | +453 | +238 | +236 | 1.71×10¹⁷ |
| 900 | 10²¹ | −0.026 | +145 | +115 | +342 | +132 | +128 | 4.72×10¹⁷ |

With four different tenths of the k-points left out of the fit, the mean S at 300 K and 10¹⁹ holes per cm³ is +471.1, +471.5, +470.7 and +470.9.

With electrons, which are too heavy for band transport, so that these are formal values, BoltzTraP2's sums give the following, with S in μV/K:

| T (K) | Net doping per cm³ | Fermi level into the band (eV) | S xx | S yy | S zz | Mean S | Mean S in the second model | σ/τ (S/(m s)) |
| --- | --- | --- | --- | --- | --- | --- | --- | --- |
| 300 | 10¹⁷ | −0.212 | −880 | −829 | −899 | −840 | −815 | 4.07×10¹⁴ |
| 300 | 3×10¹⁷ | −0.183 | −786 | −735 | −804 | −746 | −720 | 1.22×10¹⁵ |
| 300 | 10¹⁸ | −0.152 | −682 | −631 | −700 | −642 | −616 | 4.07×10¹⁵ |
| 300 | 3×10¹⁸ | −0.124 | −587 | −536 | −606 | −547 | −522 | 1.22×10¹⁶ |
| 300 | 10¹⁹ | −0.092 | −483 | −432 | −502 | −443 | −418 | 4.05×10¹⁶ |
| 300 | 3×10¹⁹ | −0.063 | −389 | −338 | −407 | −349 | −323 | 1.20×10¹⁷ |
| 300 | 10²⁰ | −0.030 | −284 | −234 | −304 | −245 | −220 | 3.83×10¹⁷ |
| 300 | 3×10²⁰ | +0.004 | −188 | −141 | −213 | −151 | −127 | 1.02×10¹⁸ |
| 300 | 10²¹ | +0.054 | −80 | −40 | −134 | −50 | −27 | 2.23×10¹⁸ |
| 600 | 10¹⁷ | −0.472 | −978 | −885 | −1014 | −905 | −883 | 2.16×10¹⁴ |
| 600 | 3×10¹⁷ | −0.415 | −883 | −791 | −920 | −810 | −789 | 6.49×10¹⁴ |
| 600 | 10¹⁸ | −0.353 | −779 | −687 | −816 | −707 | −685 | 2.16×10¹⁵ |
| 600 | 3×10¹⁸ | −0.296 | −685 | −592 | −721 | −612 | −590 | 6.48×10¹⁵ |
| 600 | 10¹⁹ | −0.234 | −581 | −488 | −618 | −508 | −486 | 2.16×10¹⁶ |
| 600 | 3×10¹⁹ | −0.176 | −487 | −394 | −523 | −414 | −392 | 6.42×10¹⁶ |
| 600 | 10²⁰ | −0.113 | −385 | −290 | −421 | −310 | −288 | 2.08×10¹⁷ |
| 600 | 3×10²⁰ | −0.051 | −295 | −195 | −329 | −217 | −195 | 5.81×10¹⁷ |
| 600 | 10²¹ | +0.026 | −213 | −90 | −236 | −120 | −98 | 1.51×10¹⁸ |
| 900 | 10¹⁷ | −0.749 | −1068 | −921 | −1050 | −955 | −934 | 1.50×10¹⁴ |
| 900 | 3×10¹⁷ | −0.664 | −973 | −826 | −955 | −860 | −840 | 4.50×10¹⁴ |
| 900 | 10¹⁸ | −0.570 | −869 | −722 | −852 | −757 | −736 | 1.50×10¹⁵ |
| 900 | 3×10¹⁸ | −0.485 | −775 | −627 | −757 | −662 | −641 | 4.50×10¹⁵ |
| 900 | 10¹⁹ | −0.391 | −671 | −524 | −653 | −558 | −537 | 1.50×10¹⁶ |
| 900 | 3×10¹⁹ | −0.306 | −577 | −429 | −558 | −464 | −443 | 4.47×10¹⁶ |
| 900 | 10²⁰ | −0.211 | −474 | −325 | −455 | −361 | −340 | 1.47×10¹⁷ |
| 900 | 3×10²⁰ | −0.122 | −383 | −230 | −360 | −268 | −247 | 4.20×10¹⁷ |
| 900 | 10²¹ | −0.014 | −292 | −127 | −256 | −172 | −152 | 1.21×10¹⁸ |

With four different tenths of the k-points left out of the fit, the mean S at 300 K and 10¹⁹ electrons per cm³ is −443.7, −443.4, −442.9 and −443.5.

### Limits

The error bar on a Seebeck coefficient from the bands alone is its largest change when a tenth of the k-points is left out of the fit. That covers the sampling alone, and not the functional or the model. Spin–orbit coupling is left out of S3, though heavy elements make up much of a band edge in the run that relaxed the cell, so that side's mass is uncertain. No power factor is given for holes. The holes' conductivity mass is over 3 electron masses, so they would go only about an atomic spacing between collisions, and band transport doesn't describe them. No power factor is given for electrons. The electrons' conductivity mass is over 3 electron masses, so they would go only about an atomic spacing between collisions, and band transport doesn't describe them. The holes are so heavy that they may hop, and the Seebeck coefficient of a band then doesn't apply. The electrons are so heavy that they may hop, and the Seebeck coefficient of a band then doesn't apply. The bands are taken as rigid, and as they are at 0 K. Whether the crystal can be doped so far, or survives these temperatures, isn't decided here.
